# Simulated properties of Li5H2NO2, polymorph S27

The nominal charges in Li5H2NO2 are Li +1, H +1, N -3 and O -2. A structure search gave the polymorphs and their orderings their names. “The learned potential” is the interatomic potential of that search. Our DFT code, like VASP, is a plane-wave DFT code. These logs supplement a report on the compound, whose other calculations supply the inputs that aren't derived here.

S27, an ordered state, as relaxed in r²SCAN+rVV10 with no U, in fractional coordinates:
P1; a 4.636, b 7.326, c 14.447, α 90.0, β 90.0, γ 108.0
Li 0.502 0.001 0.819
Li 0.660 0.331 0.188
Li 0.503 0.000 0.997
Li 0.502 0.001 0.659
Li 0.501 0.000 0.182
Li 0.500 0.000 0.343
Li 0.676 0.336 0.658
Li 0.679 0.344 0.813
Li 0.667 0.334 0.502
Li 0.502 0.001 0.502
Li 0.843 0.685 0.815
Li 0.000 0.000 0.189
Li 0.000 0.000 0.349
Li 0.826 0.668 0.658
Li 0.842 0.665 0.189
Li 0.832 0.667 0.346
Li 0.002 0.002 0.683
Li 0.667 0.333 0.346
Li 0.003 0.002 0.511
Li 0.835 0.669 0.502
Li 0.161 0.318 0.815
Li 0.341 0.668 0.188
Li 0.333 0.667 0.345
Li 0.178 0.335 0.658
Li 0.158 0.335 0.189
Li 0.167 0.333 0.346
Li 0.326 0.666 0.658
Li 0.326 0.658 0.813
Li 0.335 0.668 0.502
Li 0.167 0.334 0.502
H 0.859 0.851 0.059
H 0.018 0.883 0.916
H 0.493 0.263 0.064
H 0.986 0.116 0.913
H 0.886 0.559 0.061
H 0.489 0.605 0.942
H 0.508 0.737 0.064
H 0.113 0.703 0.949
H 0.144 0.145 0.058
H 0.895 0.295 0.950
H 0.116 0.440 0.061
H 0.517 0.396 0.941
N 0.815 0.176 0.909
N 0.326 0.166 0.101
N 0.190 0.825 0.910
N 0.676 0.833 0.101
N 0.503 0.501 0.897
N 0.000 0.499 0.106
O 0.335 0.167 0.421
O 0.836 0.170 0.580
O 0.360 0.180 0.737
O 0.830 0.165 0.262
O 0.666 0.833 0.421
O 0.167 0.832 0.580
O 0.644 0.823 0.737
O 0.170 0.834 0.262
O 0.000 0.500 0.420
O 0.501 0.501 0.577
O 0.002 0.501 0.736
O 0.500 0.500 0.263
Li has 4 N/O at 1.92–2.23 Å; H has 1 N at 1.02 Å.
By those neighbours, the Li polyhedra share corners and edges with one another and form a three-dimensional network; the H polyhedra share corners with one another and form isolated groups. All the bonds between cations and anions together form a three-dimensional network.

A calculation below may use another cell or other axes, or relax the structure again.

## Charges and bonding of Li5H2NO2 in polymorph S27

It is one ordered structure, in space group P1.

Bader's analysis divides space at the surfaces across which the electron density has no gradient, so that each nucleus has a basin. The basins were found in the density of all electrons, rebuilt from the projector-augmented waves, with the weights of Yu and Trinkle in critic2. The smooth valence density was then added up in them, since a grid can't resolve the cusps at the nuclei.

The cell has 60 atoms, and these vectors in Å, which fix the axes x, y and z and all fractional coordinates: a₁ = (4.6359, -0.0010, -0.0008); a₂ = (2.2711, 6.9648, 0.0001); a₃ = (0.0002, 0.0088, 14.4465). The density is that of r²SCAN+rVV10 in VASP at 600 eV, on a 4×3×2 mesh of k-points, and is tabulated on a grid of 80×128×250 points.

```
       N       E                     dE             d eps       ncg     rms          rms(c)
DAV:   1    -0.370881744503E+03   -0.37088E+03   -0.59197E+00  6168   0.174E+01    0.533E+00
DAV:   2    -0.370909952104E+03   -0.28208E-01   -0.11524E+00  5968   0.522E+00    0.376E+00
DAV:   3    -0.370825059368E+03    0.84893E-01   -0.91609E-02  6560   0.338E+00    0.444E-01
DAV:   4    -0.370820911571E+03    0.41478E-02   -0.66173E-02  6200   0.999E-01    0.354E-01
DAV:   5    -0.370814380660E+03    0.65309E-02   -0.10926E-02  6464   0.531E-01    0.235E-01
DAV:   6    -0.370813837425E+03    0.54324E-03   -0.19112E-03  6464   0.289E-01    0.154E-01
DAV:   7    -0.370811819453E+03    0.20180E-02   -0.18868E-03  6848   0.530E-01    0.723E-02
DAV:   8    -0.370811943877E+03   -0.12442E-03   -0.17114E-03  6272   0.201E-01    0.290E-02
DAV:   9    -0.370811963855E+03   -0.19978E-04   -0.21353E-04  5984   0.530E-02    0.304E-02
DAV:  10    -0.370811944167E+03    0.19688E-04   -0.45422E-05  5096   0.579E-02    0.106E-02
DAV:  11    -0.370811948321E+03   -0.41543E-05   -0.26136E-05  3720   0.215E-02
   1 F= -.37081195E+03 E0= -.37081195E+03  d E =-.671448E-39
```

This is critic2's table, with the atoms in order of atomic number. Volumes are in bohr³, each of 0.14818 Å³. The last column has the valence electrons in each basin, and the columns cp, ncp and mult, which label the sites, aren't used. Nor are Pop and Lap, the sums of the whole density and its Laplacian, which the cusps spoil.

```
* Integrated atomic properties
# Integrable properties 1 to 4
# Id   cp   ncp   Name  Z   mult     Volume            Pop             Lap          electrons
  1    1    1      H    1   --   2.37154831E+01  6.38564967E-01 -2.59822090E-03  6.37191421E-01
  2    2    2      H    1   --   2.64041753E+01  6.87678910E-01  1.94106411E-02  6.86337722E-01
  3    3    3      H    1   --   2.27048674E+01  6.42132131E-01 -2.46284085E-02  6.40749297E-01
  4    4    4      H    1   --   2.64409002E+01  6.86198998E-01  5.14691627E-03  6.84847507E-01
  5    5    5      H    1   --   2.42503059E+01  6.50684067E-01  1.86950225E-02  6.49308151E-01
  6    6    6      H    1   --   2.49843749E+01  6.72820196E-01 -1.19915628E-03  6.71460719E-01
  7    7    7      H    1   --   2.25899290E+01  6.42233203E-01 -2.46633862E-02  6.40852436E-01
  8    8    8      H    1   --   2.45714527E+01  6.63606351E-01 -8.81957362E-03  6.62237411E-01
  9    9    9      H    1   --   2.37663135E+01  6.39861090E-01 -3.98409671E-03  6.38504347E-01
  10   10   10     H    1   --   2.46006979E+01  6.64023901E-01 -9.12623716E-03  6.62673289E-01
  11   11   11     H    1   --   2.43286742E+01  6.53043053E-01  1.89540643E-02  6.51683171E-01
  12   12   12     H    1   --   2.50440903E+01  6.70592546E-01  3.75964161E-03  6.69220514E-01
  13   13   13     Li   3   --   2.11318883E+01  2.11925696E+00  6.74519028E-03  2.11907601E+00
  14   14   14     Li   3   --   1.95602670E+01  2.13366087E+00  5.49766028E-03  2.13373000E+00
  15   15   15     Li   3   --   2.25243973E+01  2.12246027E+00  3.74102411E-03  2.12256672E+00
  16   16   16     Li   3   --   1.97941066E+01  2.13347128E+00  9.91546368E-03  2.13243915E+00
  17   17   17     Li   3   --   1.98279295E+01  2.13329175E+00  8.52236005E-03  2.13319768E+00
  18   18   18     Li   3   --   1.96742148E+01  2.13418113E+00  1.20110640E-02  2.13275205E+00
  19   19   19     Li   3   --   1.91645838E+01  2.13644417E+00  7.15766665E-03  2.13646224E+00
  20   20   20     Li   3   --   1.93181158E+01  2.13202092E+00  5.33403291E-03  2.13163011E+00
  21   21   21     Li   3   --   1.96401306E+01  2.13382229E+00  6.31900377E-03  2.13429326E+00
  22   22   22     Li   3   --   1.98829847E+01  2.13233319E+00  5.18729807E-03  2.13235718E+00
  23   23   23     Li   3   --   2.06418576E+01  2.12986765E+00  5.68788900E-03  2.13018679E+00
  24   24   24     Li   3   --   1.97132946E+01  2.12715953E+00  8.57632601E-03  2.12656274E+00
  25   25   25     Li   3   --   1.98334284E+01  2.13285025E+00  7.23586143E-04  2.13168557E+00
  26   26   26     Li   3   --   1.97424628E+01  2.13327897E+00  6.15635981E-03  2.13368136E+00
  27   27   27     Li   3   --   1.94210662E+01  2.13348036E+00  5.74485144E-03  2.13348562E+00
  28   28   28     Li   3   --   1.97688102E+01  2.13339361E+00  6.78854305E-03  2.13391540E+00
  29   29   29     Li   3   --   2.13969740E+01  2.12336762E+00 -8.27179610E-04  2.12290387E+00
  30   30   30     Li   3   --   1.96344532E+01  2.13298548E+00  5.14758011E-03  2.13350226E+00
  31   31   31     Li   3   --   2.00267778E+01  2.13177898E+00  1.18935229E-03  2.13163935E+00
  32   32   32     Li   3   --   1.96383763E+01  2.13324210E+00  5.20440113E-03  2.13365304E+00
  33   33   33     Li   3   --   2.05911787E+01  2.13070719E+00  6.66004012E-03  2.13053635E+00
  34   34   34     Li   3   --   1.95751739E+01  2.13370519E+00  5.55504618E-03  2.13380718E+00
  35   35   35     Li   3   --   1.96370464E+01  2.13298066E+00  5.12209314E-03  2.13347360E+00
  36   36   36     Li   3   --   1.97202052E+01  2.13349255E+00  7.22861212E-03  2.13375312E+00
  37   37   37     Li   3   --   1.94192164E+01  2.13354939E+00  6.42853709E-03  2.13347540E+00
  38   38   38     Li   3   --   1.97688539E+01  2.13332633E+00  6.74736921E-03  2.13385500E+00
  39   39   39     Li   3   --   1.91529811E+01  2.13617474E+00  6.53825853E-03  2.13644446E+00
  40   40   40     Li   3   --   1.93289000E+01  2.13176940E+00  5.16394847E-03  2.13143445E+00
  41   41   41     Li   3   --   1.96423124E+01  2.13388596E+00  6.56815752E-03  2.13437846E+00
  42   42   42     Li   3   --   1.96228710E+01  2.13324905E+00  5.04808267E-03  2.13376011E+00
  43   43   43     N    7   --   1.23930369E+02  8.52260348E+00  1.73590077E-02  6.53274196E+00
  44   44   44     N    7   --   1.21632011E+02  8.62530938E+00  3.24715537E-02  6.61531160E+00
  45   45   45     N    7   --   1.23932200E+02  8.51536707E+00  1.23912735E-02  6.53233491E+00
  46   46   46     N    7   --   1.21545354E+02  8.61337460E+00  8.20862491E-03  6.61663931E+00
  47   47   47     N    7   --   1.20220746E+02  8.53440546E+00 -5.14172457E-02  6.52241468E+00
  48   48   48     N    7   --   1.17909951E+02  8.56756611E+00 -5.71219519E-02  6.56628498E+00
  49   49   49     O    8   --   1.26639841E+02  9.71998677E+00  1.18471646E-02  7.73367681E+00
  50   50   50     O    8   --   1.27764748E+02  9.77596471E+00  8.45495223E-04  7.73336658E+00
  51   51   51     O    8   --   1.33140748E+02  9.76806968E+00  2.12625317E-02  7.72217522E+00
  52   52   52     O    8   --   1.26278695E+02  9.70903219E+00  1.77097725E-03  7.72937744E+00
  53   53   53     O    8   --   1.26691928E+02  9.71912564E+00  1.28088049E-02  7.73355687E+00
  54   54   54     O    8   --   1.27785898E+02  9.72203003E+00  2.11317748E-03  7.73329755E+00
  55   55   55     O    8   --   1.33251490E+02  9.70983382E+00 -1.66669041E-02  7.72231731E+00
  56   56   56     O    8   --   1.26337434E+02  9.70935028E+00 -3.62292648E-03  7.72932586E+00
  57   57   57     O    8   --   1.25637411E+02  9.86615262E+00 -3.80801142E-02  7.73319070E+00
  58   58   58     O    8   --   1.24491266E+02  9.78494484E+00 -1.54448123E-02  7.73171144E+00
  59   59   59     O    8   --   1.25048994E+02  9.79307299E+00 -4.18965497E-02  7.73176914E+00
  60   60   60     O    8   --   1.25530435E+02  9.79932459E+00 -6.36579311E-02  7.73080080E+00
------------------------------------------------------------------------------------------------
  Sum                            3.14796564E+03  2.40322141E+02 -2.98876202E-12  2.03999998E+02
```

critic2 took 14.4 s, reading the grids included, with 16 threads (Intel(R) Xeon(R) Processor).

The basins hold 204.000 of the cell's 204 valence electrons, and fill 466.48 of its 466.48 Å³. An atom's charge is the valence count that the calculation gives it, less the electrons N in its basin. Its radius is that of a sphere of the basin's volume.

| Site | Atoms | Fractional position | Valence | N | Charge (e) | Volume (Å³) | Radius (Å) |
| --- | --- | --- | --- | --- | --- | --- | --- |
| Li1 | 1 | 0.498 0.001 0.181 | 3 | 2.119 | +0.881 | 3.13 | 0.91 |
| Li2 | 1 | 0.340 0.331 0.812 | 3 | 2.134 | +0.866 | 2.90 | 0.88 |
| Li3 | 1 | 0.497 0.000 0.003 | 3 | 2.123 | +0.877 | 3.34 | 0.93 |
| Li4 | 1 | 0.498 0.001 0.341 | 3 | 2.132 | +0.868 | 2.93 | 0.89 |
| Li5 | 1 | 0.499 0.000 0.818 | 3 | 2.133 | +0.867 | 2.94 | 0.89 |
| Li6 | 1 | 0.500 0.000 0.657 | 3 | 2.133 | +0.867 | 2.92 | 0.89 |
| Li7 | 1 | 0.324 0.336 0.342 | 3 | 2.136 | +0.864 | 2.84 | 0.88 |
| Li8 | 1 | 0.321 0.344 0.187 | 3 | 2.132 | +0.868 | 2.86 | 0.88 |
| Li9 | 1 | 0.333 0.334 0.498 | 3 | 2.134 | +0.866 | 2.91 | 0.89 |
| Li10 | 1 | 0.498 0.001 0.498 | 3 | 2.132 | +0.868 | 2.95 | 0.89 |
| Li11 | 1 | 0.157 0.685 0.185 | 3 | 2.130 | +0.870 | 3.06 | 0.90 |
| Li12 | 1 | 0.000 0.000 0.811 | 3 | 2.127 | +0.873 | 2.92 | 0.89 |
| Li13 | 1 | 0.000 0.000 0.651 | 3 | 2.132 | +0.868 | 2.94 | 0.89 |
| Li14 | 1 | 0.174 0.668 0.342 | 3 | 2.134 | +0.866 | 2.93 | 0.89 |
| Li15 | 1 | 0.158 0.665 0.811 | 3 | 2.134 | +0.866 | 2.88 | 0.88 |
| Li16 | 1 | 0.168 0.667 0.654 | 3 | 2.134 | +0.866 | 2.93 | 0.89 |
| Li17 | 1 | 0.998 0.002 0.317 | 3 | 2.123 | +0.877 | 3.17 | 0.91 |
| Li18 | 1 | 0.333 0.333 0.654 | 3 | 2.134 | +0.866 | 2.91 | 0.89 |
| Li19 | 1 | 0.997 0.002 0.489 | 3 | 2.132 | +0.868 | 2.97 | 0.89 |
| Li20 | 1 | 0.165 0.669 0.498 | 3 | 2.134 | +0.866 | 2.91 | 0.89 |
| Li21 | 1 | 0.839 0.318 0.185 | 3 | 2.131 | +0.869 | 3.05 | 0.90 |
| Li22 | 1 | 0.659 0.668 0.812 | 3 | 2.134 | +0.866 | 2.90 | 0.88 |
| Li23 | 1 | 0.667 0.667 0.655 | 3 | 2.134 | +0.866 | 2.91 | 0.89 |
| Li24 | 1 | 0.822 0.335 0.342 | 3 | 2.134 | +0.866 | 2.92 | 0.89 |
| Li25 | 1 | 0.842 0.335 0.811 | 3 | 2.134 | +0.866 | 2.88 | 0.88 |
| Li26 | 1 | 0.833 0.333 0.654 | 3 | 2.134 | +0.866 | 2.93 | 0.89 |
| Li27 | 1 | 0.674 0.666 0.342 | 3 | 2.136 | +0.864 | 2.84 | 0.88 |
| Li28 | 1 | 0.674 0.658 0.187 | 3 | 2.131 | +0.869 | 2.86 | 0.88 |
| Li29 | 1 | 0.665 0.668 0.498 | 3 | 2.134 | +0.866 | 2.91 | 0.89 |
| Li30 | 1 | 0.833 0.334 0.498 | 3 | 2.134 | +0.866 | 2.91 | 0.89 |
| H1 | 1 | 0.141 0.851 0.941 | 1 | 0.637 | +0.363 | 3.51 | 0.94 |
| H2 | 1 | 0.982 0.883 0.084 | 1 | 0.686 | +0.314 | 3.91 | 0.98 |
| H3 | 1 | 0.507 0.263 0.936 | 1 | 0.641 | +0.359 | 3.36 | 0.93 |
| H4 | 1 | 0.014 0.116 0.087 | 1 | 0.685 | +0.315 | 3.92 | 0.98 |
| H5 | 1 | 0.114 0.559 0.939 | 1 | 0.649 | +0.351 | 3.59 | 0.95 |
| H6 | 1 | 0.511 0.605 0.058 | 1 | 0.671 | +0.329 | 3.70 | 0.96 |
| H7 | 1 | 0.492 0.737 0.936 | 1 | 0.641 | +0.359 | 3.35 | 0.93 |
| H8 | 1 | 0.887 0.703 0.051 | 1 | 0.662 | +0.338 | 3.64 | 0.95 |
| H9 | 1 | 0.856 0.145 0.942 | 1 | 0.638 | +0.362 | 3.52 | 0.94 |
| H10 | 1 | 0.105 0.295 0.050 | 1 | 0.663 | +0.337 | 3.65 | 0.95 |
| H11 | 1 | 0.884 0.440 0.939 | 1 | 0.652 | +0.348 | 3.61 | 0.95 |
| H12 | 1 | 0.483 0.396 0.059 | 1 | 0.669 | +0.331 | 3.71 | 0.96 |
| N1 | 1 | 0.185 0.176 0.091 | 5 | 6.533 | -1.533 | 18.36 | 1.64 |
| N2 | 1 | 0.674 0.166 0.899 | 5 | 6.615 | -1.615 | 18.02 | 1.63 |
| N3 | 1 | 0.810 0.825 0.090 | 5 | 6.532 | -1.532 | 18.36 | 1.64 |
| N4 | 1 | 0.324 0.833 0.899 | 5 | 6.617 | -1.617 | 18.01 | 1.63 |
| N5 | 1 | 0.497 0.501 0.103 | 5 | 6.522 | -1.522 | 17.81 | 1.62 |
| N6 | 1 | 0.000 0.499 0.894 | 5 | 6.566 | -1.566 | 17.47 | 1.61 |
| O1 | 1 | 0.665 0.167 0.579 | 6 | 7.734 | -1.734 | 18.77 | 1.65 |
| O2 | 1 | 0.164 0.170 0.420 | 6 | 7.733 | -1.733 | 18.93 | 1.65 |
| O3 | 1 | 0.640 0.180 0.263 | 6 | 7.722 | -1.722 | 19.73 | 1.68 |
| O4 | 1 | 0.170 0.165 0.738 | 6 | 7.729 | -1.729 | 18.71 | 1.65 |
| O5 | 1 | 0.334 0.833 0.579 | 6 | 7.734 | -1.734 | 18.77 | 1.65 |
| O6 | 1 | 0.833 0.832 0.420 | 6 | 7.733 | -1.733 | 18.94 | 1.65 |
| O7 | 1 | 0.356 0.823 0.263 | 6 | 7.722 | -1.722 | 19.75 | 1.68 |
| O8 | 1 | 0.830 0.834 0.738 | 6 | 7.729 | -1.729 | 18.72 | 1.65 |
| O9 | 1 | 0.000 0.500 0.580 | 6 | 7.733 | -1.733 | 18.62 | 1.64 |
| O10 | 1 | 0.499 0.501 0.423 | 6 | 7.732 | -1.732 | 18.45 | 1.64 |
| O11 | 1 | 0.998 0.501 0.264 | 6 | 7.732 | -1.732 | 18.53 | 1.64 |
| O12 | 1 | 0.500 0.500 0.737 | 6 | 7.731 | -1.731 | 18.60 | 1.64 |

For an error bar the charges were found again in r²SCAN with lighter settings: 500 eV, a 2×2×1 mesh, a grid of 64×108×200 points and no rVV10.

```
* Integrated atomic properties
# Integrable properties 1 to 4
# Id   cp   ncp   Name  Z   mult     Volume            Pop             Lap          electrons
  1    1    1      H    1   --   2.26542257E+01  6.03862684E-01 -1.22053399E-02  6.02274116E-01
  2    2    2      H    1   --   2.60690444E+01  6.75253473E-01  3.44984354E-02  6.73874665E-01
  3    3    3      H    1   --   2.20080183E+01  6.17729117E-01 -2.75071189E-02  6.16199200E-01
  4    4    4      H    1   --   2.60246745E+01  6.70389675E-01 -2.96574290E-03  6.68987802E-01
  5    5    5      H    1   --   2.36308739E+01  6.30005908E-01  1.77944352E-02  6.28512385E-01
  6    6    6      H    1   --   2.44282149E+01  6.50935340E-01  4.44696560E-02  6.49417139E-01
  7    7    7      H    1   --   2.19655314E+01  6.20932916E-01 -2.76306075E-02  6.19426492E-01
  8    8    8      H    1   --   2.42814005E+01  6.51984181E-01  2.10914490E-03  6.50544509E-01
  9    9    9      H    1   --   2.26934014E+01  6.04068378E-01 -1.27179177E-02  6.02503262E-01
  10   10   10     H    1   --   2.41897740E+01  6.48085991E-01  6.89874854E-03  6.46619543E-01
  11   11   11     H    1   --   2.37061916E+01  6.32172961E-01  2.13186815E-02  6.30698830E-01
  12   12   12     H    1   --   2.46994017E+01  6.57110352E-01 -7.33028204E-03  6.55613933E-01
  13   13   13     Li   3   --   2.12470361E+01  2.12025072E+00  9.25062812E-03  2.11916820E+00
  14   14   14     Li   3   --   1.96354579E+01  2.13383068E+00  6.63864776E-03  2.13432854E+00
  15   15   15     Li   3   --   2.26159119E+01  2.12197601E+00  5.77165607E-03  2.12246345E+00
  16   16   16     Li   3   --   1.98837462E+01  2.13601380E+00 -6.22951343E-04  2.13304159E+00
  17   17   17     Li   3   --   1.98845182E+01  2.13401334E+00  9.28540484E-03  2.13337594E+00
  18   18   18     Li   3   --   1.97433833E+01  2.13400065E+00  7.63309341E-03  2.13320217E+00
  19   19   19     Li   3   --   1.92230784E+01  2.13604633E+00  7.62123567E-03  2.13686644E+00
  20   20   20     Li   3   --   1.93836028E+01  2.13082898E+00  8.01412634E-03  2.13193645E+00
  21   21   21     Li   3   --   1.97061964E+01  2.13406701E+00  6.05422056E-03  2.13488529E+00
  22   22   22     Li   3   --   1.99464896E+01  2.13239051E+00  4.89013792E-03  2.13264216E+00
  23   23   23     Li   3   --   2.07056738E+01  2.13577487E+00  7.40764366E-03  2.13036128E+00
  24   24   24     Li   3   --   1.98065852E+01  2.12966316E+00  1.66929690E-02  2.12691907E+00
  25   25   25     Li   3   --   1.99090354E+01  2.13379050E+00  6.49789273E-03  2.13222557E+00
  26   26   26     Li   3   --   1.97922664E+01  2.13377985E+00  1.19486470E-02  2.13402728E+00
  27   27   27     Li   3   --   1.94840247E+01  2.13487898E+00  8.76544474E-03  2.13385199E+00
  28   28   28     Li   3   --   1.98303702E+01  2.13547791E+00  8.77420041E-03  2.13429606E+00
  29   29   29     Li   3   --   2.15052439E+01  2.12321607E+00  2.28725941E-03  2.12319304E+00
  30   30   30     Li   3   --   1.96973856E+01  2.13476156E+00  8.52373699E-03  2.13396130E+00
  31   31   31     Li   3   --   2.01279956E+01  2.13308776E+00  8.09902579E-03  2.13220743E+00
  32   32   32     Li   3   --   1.96992000E+01  2.13298135E+00  8.61407094E-03  2.13408112E+00
  33   33   33     Li   3   --   2.06562374E+01  2.13082685E+00  6.88557329E-03  2.13061104E+00
  34   34   34     Li   3   --   1.96486889E+01  2.13420872E+00  5.79311884E-03  2.13434839E+00
  35   35   35     Li   3   --   1.96984007E+01  2.13475866E+00  9.05779665E-03  2.13388827E+00
  36   36   36     Li   3   --   1.97716327E+01  2.13332881E+00  1.10240634E-02  2.13409219E+00
  37   37   37     Li   3   --   1.94836167E+01  2.13505906E+00  8.77602499E-03  2.13384565E+00
  38   38   38     Li   3   --   1.98309017E+01  2.13529430E+00  9.18961714E-03  2.13425767E+00
  39   39   39     Li   3   --   1.92144950E+01  2.13695517E+00  7.53635952E-03  2.13687412E+00
  40   40   40     Li   3   --   1.93930818E+01  2.13146204E+00  6.84710909E-03  2.13173319E+00
  41   41   41     Li   3   --   1.97040816E+01  2.13385498E+00  6.55937795E-03  2.13484942E+00
  42   42   42     Li   3   --   1.96870469E+01  2.13348956E+00  8.40101102E-03  2.13422547E+00
  43   43   43     N    7   --   1.24663490E+02  8.61221168E+00  4.16073149E-02  6.56389975E+00
  44   44   44     N    7   --   1.23338613E+02  8.72990638E+00  6.05217843E-02  6.67521545E+00
  45   45   45     N    7   --   1.24479178E+02  8.63289840E+00 -1.21036901E-01  6.55581650E+00
  46   46   46     N    7   --   1.23170190E+02  8.68852756E+00  1.17611784E-02  6.67234982E+00
  47   47   47     N    7   --   1.21306192E+02  8.55769956E+00 -2.08407535E-02  6.56027390E+00
  48   48   48     N    7   --   1.19004644E+02  8.63990229E+00 -5.70119430E-02  6.60701284E+00
  49   49   49     O    8   --   1.26615147E+02  9.72090967E+00  7.28271235E-02  7.73328927E+00
  50   50   50     O    8   --   1.27637998E+02  9.70992292E+00  3.39543590E-02  7.73264468E+00
  51   51   51     O    8   --   1.32881984E+02  9.70578664E+00  4.35594755E-02  7.72137395E+00
  52   52   52     O    8   --   1.26030119E+02  9.70421753E+00  1.75837654E-02  7.72828147E+00
  53   53   53     O    8   --   1.26674537E+02  9.74091778E+00  6.66947305E-02  7.73327655E+00
  54   54   54     O    8   --   1.27666973E+02  9.77956900E+00 -3.17659810E-03  7.73265678E+00
  55   55   55     O    8   --   1.32977526E+02  9.71715979E+00  5.70195305E-02  7.72146046E+00
  56   56   56     O    8   --   1.26088302E+02  9.71560788E+00  2.48166335E-04  7.72825196E+00
  57   57   57     O    8   --   1.25647456E+02  1.00355888E+01 -2.05392229E-01  7.73286922E+00
  58   58   58     O    8   --   1.24418967E+02  9.75867067E+00 -4.19823176E-02  7.73109497E+00
  59   59   59     O    8   --   1.24822035E+02  9.82919166E+00 -1.41319339E-01  7.73050211E+00
  60   60   60     O    8   --   1.25276153E+02  9.76229700E+00 -8.39665819E-02  7.72930591E+00
------------------------------------------------------------------------------------------------
  Sum                            3.14796564E+03  2.40683584E+02 -3.12389004E-13  2.04000007E+02
```

critic2 took 5.4 s, reading the grids included, with 16 threads (AMD EPYC).

Then they were found with those settings in the hybrid HSE06.

```
       N       E                     dE             d eps       ncg     rms          rms(c)
DAV:   1    -0.387016929814E+03   -0.38702E+03   -0.21651E+00   928   0.789E+00    0.258E+00
DAV:   2    -0.387028544053E+03   -0.11614E-01   -0.78081E-02  1288   0.144E+00    0.186E+00
DAV:   3    -0.387024994392E+03    0.35497E-02   -0.13696E-02  1148   0.505E-01    0.124E+00
DAV:   4    -0.387024815678E+03    0.17871E-03   -0.40684E-03  1084   0.293E-01    0.835E-01
DAV:   5    -0.387024699476E+03    0.11620E-03   -0.38109E-04   592   0.129E-01    0.612E-01
DAV:   6    -0.387024565015E+03    0.13446E-03   -0.30781E-04   560   0.987E-02    0.455E-01
DAV:   7    -0.387024483477E+03    0.81538E-04   -0.19181E-04   560   0.906E-02    0.341E-01
DAV:   8    -0.387024435502E+03    0.47974E-04   -0.18477E-04   568   0.664E-02    0.258E-01
DAV:   9    -0.387024405350E+03    0.30153E-04   -0.11111E-04   544   0.690E-02    0.196E-01
DAV:  10    -0.387024383616E+03    0.21733E-04   -0.98040E-05   544   0.485E-02    0.150E-01
DAV:  11    -0.387024366847E+03    0.16770E-04   -0.62900E-05   524   0.524E-02    0.114E-01
DAV:  12    -0.387024353199E+03    0.13648E-04   -0.53662E-05   520   0.335E-02    0.880E-02
DAV:  13    -0.387024341890E+03    0.11309E-04   -0.34215E-05   516   0.393E-02    0.663E-02
DAV:  14    -0.387024332416E+03    0.94741E-05   -0.29929E-05   496   0.237E-02
   1 F= -.38702433E+03 E0= -.38702433E+03  d E =-.412472E-28
```

```
* Integrated atomic properties
# Integrable properties 1 to 4
# Id   cp   ncp   Name  Z   mult     Volume            Pop             Lap          electrons
  1    1    1      H    1   --   2.25257570E+01  6.00949151E-01 -1.23271915E-02  5.99484075E-01
  2    2    2      H    1   --   2.59674889E+01  6.72701684E-01  3.53166407E-02  6.71476794E-01
  3    3    3      H    1   --   2.18896572E+01  6.15059178E-01 -2.77960999E-02  6.13652566E-01
  4    4    4      H    1   --   2.59188700E+01  6.67719360E-01 -1.50991597E-03  6.66471365E-01
  5    5    5      H    1   --   2.35553159E+01  6.27760189E-01  1.71525986E-02  6.26395151E-01
  6    6    6      H    1   --   2.43705329E+01  6.49497975E-01  4.37104839E-02  6.48122450E-01
  7    7    7      H    1   --   2.18430507E+01  6.18086551E-01 -2.78908862E-02  6.16700678E-01
  8    8    8      H    1   --   2.41787875E+01  6.49749418E-01  2.87813005E-03  6.48457706E-01
  9    9    9      H    1   --   2.25658760E+01  6.01185385E-01 -1.28236404E-02  5.99744057E-01
  10   10   10     H    1   --   2.41553997E+01  6.48675508E-01  6.41575256E-03  6.47371892E-01
  11   11   11     H    1   --   2.36294704E+01  6.29892069E-01  1.93095831E-02  6.28547847E-01
  12   12   12     H    1   --   2.46466011E+01  6.55880851E-01 -6.73731475E-03  6.54532769E-01
  13   13   13     Li   3   --   2.15029271E+01  2.12537485E+00  9.72446755E-03  2.12423911E+00
  14   14   14     Li   3   --   1.98608377E+01  2.13900388E+00  6.94675034E-03  2.13944260E+00
  15   15   15     Li   3   --   2.29033782E+01  2.12754311E+00  5.35952767E-03  2.12805978E+00
  16   16   16     Li   3   --   2.01221685E+01  2.14095169E+00 -1.64960580E-04  2.13786237E+00
  17   17   17     Li   3   --   2.01329053E+01  2.13971567E+00  8.45995074E-03  2.13902565E+00
  18   18   18     Li   3   --   1.99816389E+01  2.13887246E+00  7.69656548E-03  2.13795912E+00
  19   19   19     Li   3   --   1.94413109E+01  2.14064952E+00  7.45854464E-03  2.14135867E+00
  20   20   20     Li   3   --   1.96006297E+01  2.13597479E+00  7.78815814E-03  2.13702125E+00
  21   21   21     Li   3   --   1.99386566E+01  2.13879465E+00  6.35115387E-03  2.13950863E+00
  22   22   22     Li   3   --   2.01934331E+01  2.13741709E+00  4.96766802E-03  2.13755690E+00
  23   23   23     Li   3   --   2.09695744E+01  2.14136704E+00  7.76051643E-03  2.13590994E+00
  24   24   24     Li   3   --   2.00304468E+01  2.13463047E+00  1.76553046E-02  2.13182181E+00
  25   25   25     Li   3   --   2.01488701E+01  2.13861021E+00  6.14847906E-03  2.13692045E+00
  26   26   26     Li   3   --   2.00305558E+01  2.13866478E+00  1.18637906E-02  2.13879661E+00
  27   27   27     Li   3   --   1.97127546E+01  2.14029272E+00  8.69629154E-03  2.13920846E+00
  28   28   28     Li   3   --   2.00707624E+01  2.14033738E+00  9.42872478E-03  2.13903971E+00
  29   29   29     Li   3   --   2.17603580E+01  2.12732638E+00  1.18722346E-03  2.12718372E+00
  30   30   30     Li   3   --   1.99315300E+01  2.13958630E+00  7.86292787E-03  2.13867134E+00
  31   31   31     Li   3   --   2.03734595E+01  2.13773965E+00  9.18470572E-03  2.13674947E+00
  32   32   32     Li   3   --   1.99365403E+01  2.13783250E+00  8.01861738E-03  2.13882778E+00
  33   33   33     Li   3   --   2.09168641E+01  2.13645762E+00  6.87814651E-03  2.13618432E+00
  34   34   34     Li   3   --   1.98762035E+01  2.13942640E+00  6.11301400E-03  2.13950749E+00
  35   35   35     Li   3   --   1.99341555E+01  2.13963872E+00  8.40476166E-03  2.13865287E+00
  36   36   36     Li   3   --   2.00098438E+01  2.13827190E+00  1.09091080E-02  2.13891685E+00
  37   37   37     Li   3   --   1.97114920E+01  2.14048150E+00  8.63871952E-03  2.13921143E+00
  38   38   38     Li   3   --   2.00708923E+01  2.14015062E+00  9.94923725E-03  2.13899787E+00
  39   39   39     Li   3   --   1.94321406E+01  2.14159553E+00  7.57387867E-03  2.14140479E+00
  40   40   40     Li   3   --   1.96113937E+01  2.13661572E+00  6.90388579E-03  2.13682811E+00
  41   41   41     Li   3   --   1.99396948E+01  2.13865503E+00  6.93080535E-03  2.13954413E+00
  42   42   42     Li   3   --   1.99233373E+01  2.13835731E+00  7.91227467E-03  2.13898937E+00
  43   43   43     N    7   --   1.24636375E+02  8.60748457E+00  3.91891783E-02  6.55994765E+00
  44   44   44     N    7   --   1.23270294E+02  8.72578089E+00  6.22877211E-02  6.67179693E+00
  45   45   45     N    7   --   1.24509988E+02  8.63082792E+00 -1.18543175E-01  6.55454977E+00
  46   46   46     N    7   --   1.23105089E+02  8.68458127E+00  1.46650369E-02  6.66909556E+00
  47   47   47     N    7   --   1.21395502E+02  8.55608829E+00 -2.44657321E-02  6.55917658E+00
  48   48   48     N    7   --   1.19087010E+02  8.63844589E+00 -5.45368865E-02  6.60620009E+00
  49   49   49     O    8   --   1.26114837E+02  9.71135087E+00  6.98320736E-02  7.72322879E+00
  50   50   50     O    8   --   1.27149882E+02  9.70080903E+00  3.31857551E-02  7.72297253E+00
  51   51   51     O    8   --   1.32376831E+02  9.69858512E+00  4.53797592E-02  7.71416712E+00
  52   52   52     O    8   --   1.25501337E+02  9.69509708E+00  1.55795730E-02  7.71922687E+00
  53   53   53     O    8   --   1.26174059E+02  9.73134777E+00  6.34035452E-02  7.72321172E+00
  54   54   54     O    8   --   1.27174730E+02  9.77039153E+00 -6.21257602E-03  7.72295523E+00
  55   55   55     O    8   --   1.32470745E+02  9.70991758E+00  5.73015410E-02  7.71420995E+00
  56   56   56     O    8   --   1.25558491E+02  9.70647683E+00 -1.68947585E-03  7.71918922E+00
  57   57   57     O    8   --   1.25147310E+02  1.00259903E+01 -1.98233026E-01  7.72278739E+00
  58   58   58     O    8   --   1.23931511E+02  9.74930805E+00 -3.89616578E-02  7.72115367E+00
  59   59   59     O    8   --   1.24293330E+02  9.82011126E+00 -1.43332195E-01  7.72144678E+00
  60   60   60     O    8   --   1.24752761E+02  9.75322307E+00 -8.31558381E-02  7.72033347E+00
------------------------------------------------------------------------------------------------
  Sum                            3.14796564E+03  2.40683310E+02 -9.85544979E-13  2.04000007E+02
```

The error bar is the root of the sum of the squares of the two changes in each element's mean. It covers the settings and the choice between these two functionals, and not the choice of how to divide space.

| Element | First run (e) | Lighter settings (e) | HSE06 (e) | ± |
| --- | --- | --- | --- | --- |
| Li | +0.868 | +0.868 | +0.863 | 0.005 |
| H | +0.342 | +0.363 | +0.365 | 0.021 |
| N | -1.564 | -1.606 | -1.603 | 0.042 |
| O | -1.730 | -1.730 | -1.720 | 0.009 |

Hirshfeld's rule divides space otherwise. It shares the density at each point among the atoms in proportion to their free, neutral densities, and usually gives smaller charges. Here it was applied to the smooth valence density of the first run.

```
* Integrated atomic properties
# Integrable properties 1 to 4
# Id   cp   ncp   Name  Z   mult     Volume            Pop             Lap          electrons
  1    1    1      H    1   --   2.97403580E+01  8.99098659E-01  8.82447835E-01  8.95507770E-01
  2    2    2      H    1   --   2.99175775E+01  9.12090274E-01  8.45003018E-01  9.08509326E-01
  3    3    3      H    1   --   2.95871104E+01  9.11633004E-01  9.24858396E-01  9.08720757E-01
  4    4    4      H    1   --   2.99236502E+01  9.11355040E-01  8.48480821E-01  9.07801920E-01
  5    5    5      H    1   --   3.00384780E+01  9.05690280E-01  8.89815825E-01  9.01954297E-01
  6    6    6      H    1   --   3.00970979E+01  9.14673618E-01  8.82015238E-01  9.10796040E-01
  7    7    7      H    1   --   2.95275998E+01  9.11717225E-01  9.24546232E-01  9.08803598E-01
  8    8    8      H    1   --   3.02945015E+01  9.18389423E-01  8.71002983E-01  9.14529986E-01
  9    9    9      H    1   --   2.98218939E+01  8.99196854E-01  8.83837804E-01  8.95600083E-01
  10   10   10     H    1   --   3.03601065E+01  9.18269650E-01  8.71289883E-01  9.14392730E-01
  11   11   11     H    1   --   3.00373249E+01  9.06025145E-01  8.90428797E-01  9.02331149E-01
  12   12   12     H    1   --   3.01592619E+01  9.14572710E-01  8.83031920E-01  9.10739941E-01
  13   13   13     Li   3   --   6.38620642E+01  2.79727101E+00  1.37773277E+00  2.78808593E+00
  14   14   14     Li   3   --   5.65403257E+01  2.81053985E+00  1.32786161E+00  2.79991144E+00
  15   15   15     Li   3   --   6.83271829E+01  2.78873231E+00  1.10588955E+00  2.77792458E+00
  16   16   16     Li   3   --   5.63268423E+01  2.80978540E+00  1.55080248E+00  2.80107566E+00
  17   17   17     Li   3   --   5.78660494E+01  2.81469526E+00  1.38718212E+00  2.80494626E+00
  18   18   18     Li   3   --   5.43344557E+01  2.80822129E+00  1.53702296E+00  2.79897563E+00
  19   19   19     Li   3   --   5.41223092E+01  2.81759408E+00  1.56081805E+00  2.80925240E+00
  20   20   20     Li   3   --   5.81907111E+01  2.81924021E+00  1.36775967E+00  2.80782274E+00
  21   21   21     Li   3   --   5.36144438E+01  2.80380531E+00  1.53694912E+00  2.79646906E+00
  22   22   22     Li   3   --   5.43880130E+01  2.80113963E+00  1.53310457E+00  2.79365585E+00
  23   23   23     Li   3   --   6.04756459E+01  2.80285168E+00  1.32167668E+00  2.79328879E+00
  24   24   24     Li   3   --   5.66117371E+01  2.80317662E+00  1.33465665E+00  2.79202651E+00
  25   25   25     Li   3   --   5.45089927E+01  2.80520607E+00  1.53111874E+00  2.79635369E+00
  26   26   26     Li   3   --   5.49377568E+01  2.80915275E+00  1.55213814E+00  2.80187286E+00
  27   27   27     Li   3   --   5.62038929E+01  2.81048840E+00  1.31880787E+00  2.79958262E+00
  28   28   28     Li   3   --   5.40465209E+01  2.80599362E+00  1.53876560E+00  2.79878940E+00
  29   29   29     Li   3   --   5.96889451E+01  2.78759424E+00  1.48525160E+00  2.78000285E+00
  30   30   30     Li   3   --   5.39621002E+01  2.80682997E+00  1.54074816E+00  2.79955500E+00
  31   31   31     Li   3   --   5.47944510E+01  2.79971159E+00  1.51850131E+00  2.79175506E+00
  32   32   32     Li   3   --   5.37488678E+01  2.80313329E+00  1.53554402E+00  2.79578230E+00
  33   33   33     Li   3   --   6.03773920E+01  2.80373313E+00  1.32052865E+00  2.79361931E+00
  34   34   34     Li   3   --   5.65569928E+01  2.81046347E+00  1.32797411E+00  2.79989168E+00
  35   35   35     Li   3   --   5.39690548E+01  2.80685080E+00  1.54060676E+00  2.79955501E+00
  36   36   36     Li   3   --   5.48834231E+01  2.80955740E+00  1.55331175E+00  2.80212440E+00
  37   37   37     Li   3   --   5.62149531E+01  2.81049249E+00  1.31767638E+00  2.79949189E+00
  38   38   38     Li   3   --   5.40443405E+01  2.80592385E+00  1.53879837E+00  2.79873041E+00
  39   39   39     Li   3   --   5.41323292E+01  2.81743205E+00  1.56027907E+00  2.80933360E+00
  40   40   40     Li   3   --   5.82126952E+01  2.81901089E+00  1.36731088E+00  2.80766452E+00
  41   41   41     Li   3   --   5.36212781E+01  2.80385360E+00  1.53656053E+00  2.79653820E+00
  42   42   42     Li   3   --   5.37141337E+01  2.80321975E+00  1.53654157E+00  2.79596304E+00
  43   43   43     N    7   --   6.64486423E+01  7.31678845E+00 -3.00276019E+00  5.34339859E+00
  44   44   44     N    7   --   6.37847940E+01  7.31939433E+00 -3.08676345E+00  5.32753101E+00
  45   45   45     N    7   --   6.64547043E+01  7.30996507E+00 -3.00009767E+00  5.34336303E+00
  46   46   46     N    7   --   6.37519040E+01  7.30634866E+00 -3.08256548E+00  5.32777157E+00
  47   47   47     N    7   --   6.52522790E+01  7.33161931E+00 -3.00836167E+00  5.33688177E+00
  48   48   48     N    7   --   6.34907974E+01  7.32196456E+00 -3.04236553E+00  5.33885934E+00
  49   49   49     O    8   --   5.82939347E+01  8.38448299E+00 -3.05088830E+00  6.41355669E+00
  50   50   50     O    8   --   5.85906332E+01  8.44295854E+00 -3.03949191E+00  6.41564307E+00
  51   51   51     O    8   --   6.07931420E+01  8.50037707E+00 -2.85157939E+00  6.47042041E+00
  52   52   52     O    8   --   5.89386764E+01  8.39706202E+00 -2.99393279E+00  6.43287372E+00
  53   53   53     O    8   --   5.83048202E+01  8.38379904E+00 -3.04994741E+00  6.41361828E+00
  54   54   54     O    8   --   5.85976666E+01  8.38919660E+00 -3.03594463E+00  6.41575210E+00
  55   55   55     O    8   --   6.08174607E+01  8.44206409E+00 -2.84892883E+00  6.47046413E+00
  56   56   56     O    8   --   5.89517747E+01  8.39732509E+00 -2.99409474E+00  6.43274083E+00
  57   57   57     O    8   --   5.80310063E+01  8.52998018E+00 -3.06554362E+00  6.41260183E+00
  58   58   58     O    8   --   5.78566987E+01  8.45318763E+00 -3.04803743E+00  6.41588033E+00
  59   59   59     O    8   --   5.90096083E+01  8.48949715E+00 -2.96182811E+00  6.44411427E+00
  60   60   60     O    8   --   5.88142391E+01  8.48771883E+00 -2.99554731E+00  6.43479843E+00
------------------------------------------------------------------------------------------------
  Sum                            3.14796564E+03  2.40322141E+02 -2.48734366E-12  2.03999998E+02
```

critic2 took 96.9 s, reading the grids included, with 16 threads (Intel(R) Xeon(R) Processor).

| Element | Valence | Mean N | Hirshfeld charge (e) | Bader charge (e) |
| --- | --- | --- | --- | --- |
| Li | 3 | 2.798 | +0.202 | +0.868 |
| H | 1 | 0.907 | +0.093 | +0.342 |
| N | 5 | 5.336 | -0.336 | -1.564 |
| O | 6 | 6.431 | -0.431 | -1.730 |

The nominal charges are oxidation states that were assumed with the composition, and not calculated, so they need not be this structure's. Against them the mean Bader charges are Li +0.87 for +1 (87%), H +0.34 for +1 (34%), N -1.56 for -3 (52%) and O -1.73 for -2 (87%).

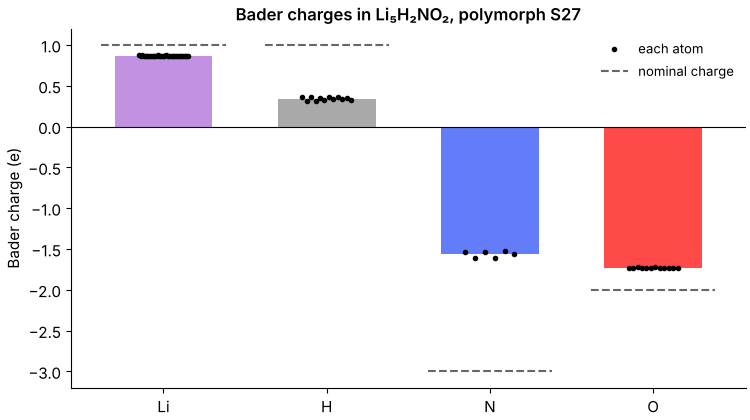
The Bader charge of each atom (dots) and each element's mean (bars), with the assumed nominal charges (dashed).

Neighbours are pairs with no third atom in the sphere that they span, and within 1.2 times either atom's nearest distance, with each distance scaled by the two covalent radii. A contact with under a fifth of the density of the densest one between the same elements is left out, as is one whose line dips twice. Along each pair's straight line the density of all electrons was interpolated, and its least value found. That lies close to the bond critical point of an unbent bond. It is low where closed shells touch, and higher where electrons are shared. Its place divides the distance into two radii.

| Pair | Distance (Å) | In the cell | Least density (e/Å³) | First radius (Å) | Second radius (Å) |
| --- | --- | --- | --- | --- | --- |
| H6–N5 | 1.018 | 1 | 2.264 | 0.26 | 0.75 |
| H12–N5 | 1.018 | 1 | 2.261 | 0.26 | 0.75 |
| H2–N3 | 1.021 | 1 | 2.248 | 0.27 | 0.76 |
| H4–N1 | 1.021 | 1 | 2.250 | 0.27 | 0.76 |
| H5–N6 | 1.021 | 1 | 2.247 | 0.27 | 0.76 |
| H10–N1 | 1.021 | 1 | 2.252 | 0.27 | 0.76 |
| H11–N6 | 1.021 | 1 | 2.245 | 0.27 | 0.76 |
| H8–N3 | 1.022 | 1 | 2.248 | 0.27 | 0.76 |
| H1–N4 | 1.023 | 1 | 2.232 | 0.27 | 0.76 |
| H9–N2 | 1.023 | 1 | 2.233 | 0.27 | 0.76 |
| H3–N2 | 1.024 | 1 | 2.227 | 0.27 | 0.76 |
| H7–N4 | 1.024 | 1 | 2.228 | 0.27 | 0.76 |
| Li19–O2 | 1.920 | 1 | 0.235 | 0.71 | 1.21 |
| Li19–O6 | 1.920 | 1 | 0.235 | 0.71 | 1.21 |
| Li17–O3 | 1.925 | 1 | 0.231 | 0.71 | 1.21 |
| Li7–O3 | 1.927 | 1 | 0.234 | 0.71 | 1.21 |
| Li17–O7 | 1.929 | 1 | 0.229 | 0.71 | 1.22 |
| Li27–O7 | 1.929 | 1 | 0.233 | 0.71 | 1.22 |
| Li8–O3 | 1.932 | 1 | 0.231 | 0.71 | 1.22 |
| Li8–O11 | 1.933 | 1 | 0.228 | 0.72 | 1.22 |
| Li28–O7 | 1.933 | 1 | 0.230 | 0.72 | 1.22 |
| Li21–O3 | 1.934 | 1 | 0.228 | 0.72 | 1.22 |
| Li28–O11 | 1.935 | 1 | 0.227 | 0.72 | 1.22 |
| Li11–O7 | 1.937 | 1 | 0.226 | 0.72 | 1.22 |
| Li12–O4 | 1.950 | 1 | 0.221 | 0.72 | 1.23 |
| Li12–O8 | 1.950 | 1 | 0.220 | 0.72 | 1.23 |
| Li13–O5 | 1.950 | 1 | 0.220 | 0.72 | 1.23 |
| Li22–O12 | 1.950 | 1 | 0.220 | 0.72 | 1.23 |
| Li2–O12 | 1.951 | 1 | 0.220 | 0.72 | 1.23 |
| Li15–O8 | 1.952 | 1 | 0.220 | 0.72 | 1.23 |
| Li25–O4 | 1.952 | 1 | 0.220 | 0.72 | 1.23 |
| Li9–O10 | 1.954 | 1 | 0.217 | 0.72 | 1.23 |
| Li13–O1 | 1.955 | 1 | 0.217 | 0.72 | 1.23 |
| Li29–O10 | 1.956 | 1 | 0.216 | 0.72 | 1.23 |
| Li16–O9 | 1.959 | 1 | 0.216 | 0.72 | 1.23 |
| Li2–O4 | 1.961 | 1 | 0.215 | 0.73 | 1.24 |
| Li26–O9 | 1.961 | 1 | 0.214 | 0.73 | 1.24 |
| Li16–O5 | 1.962 | 1 | 0.215 | 0.73 | 1.24 |
| Li22–O8 | 1.962 | 1 | 0.214 | 0.73 | 1.24 |
| Li26–O1 | 1.962 | 1 | 0.214 | 0.73 | 1.24 |
| Li23–O9 | 1.965 | 1 | 0.212 | 0.73 | 1.24 |
| Li27–O6 | 1.965 | 1 | 0.210 | 0.73 | 1.24 |
| Li7–O2 | 1.966 | 1 | 0.210 | 0.73 | 1.24 |
| Li14–O7 | 1.966 | 1 | 0.213 | 0.73 | 1.24 |
| Li27–O11 | 1.966 | 1 | 0.211 | 0.73 | 1.24 |
| Li18–O1 | 1.968 | 1 | 0.211 | 0.73 | 1.24 |
| Li7–O11 | 1.969 | 1 | 0.209 | 0.73 | 1.24 |
| Li18–O9 | 1.969 | 1 | 0.210 | 0.73 | 1.24 |
| Li29–O6 | 1.970 | 1 | 0.210 | 0.73 | 1.24 |
| Li20–O10 | 1.971 | 1 | 0.209 | 0.73 | 1.24 |
| Li30–O10 | 1.971 | 1 | 0.209 | 0.73 | 1.24 |
| Li24–O3 | 1.972 | 1 | 0.210 | 0.73 | 1.24 |
| Li23–O5 | 1.973 | 1 | 0.208 | 0.73 | 1.24 |
| Li9–O2 | 1.974 | 1 | 0.208 | 0.73 | 1.24 |
| Li30–O2 | 1.976 | 1 | 0.208 | 0.73 | 1.24 |
| Li20–O6 | 1.977 | 1 | 0.207 | 0.73 | 1.25 |
| Li4–O7 | 1.978 | 1 | 0.205 | 0.73 | 1.25 |
| Li4–O3 | 1.978 | 1 | 0.204 | 0.73 | 1.25 |
| Li6–O5 | 1.980 | 1 | 0.205 | 0.73 | 1.25 |
| Li6–O1 | 1.982 | 1 | 0.203 | 0.73 | 1.25 |
| Li15–O12 | 1.986 | 1 | 0.202 | 0.73 | 1.25 |
| Li25–O12 | 1.987 | 1 | 0.202 | 0.74 | 1.25 |
| Li10–O2 | 1.996 | 1 | 0.198 | 0.74 | 1.26 |
| Li24–O10 | 1.998 | 1 | 0.194 | 0.74 | 1.26 |
| Li10–O6 | 2.000 | 1 | 0.196 | 0.74 | 1.26 |
| Li14–O10 | 2.001 | 1 | 0.192 | 0.74 | 1.26 |
| Li5–O4 | 2.005 | 1 | 0.193 | 0.74 | 1.26 |
| Li5–O8 | 2.006 | 1 | 0.193 | 0.74 | 1.26 |
| Li24–O11 | 2.007 | 1 | 0.190 | 0.74 | 1.26 |
| Li6–O8 | 2.008 | 1 | 0.188 | 0.74 | 1.27 |
| Li20–O5 | 2.008 | 1 | 0.188 | 0.74 | 1.27 |
| Li6–O4 | 2.009 | 1 | 0.187 | 0.74 | 1.27 |
| Li14–O11 | 2.011 | 1 | 0.188 | 0.74 | 1.27 |
| Li10–O5 | 2.013 | 1 | 0.186 | 0.74 | 1.27 |
| Li24–O2 | 2.014 | 1 | 0.186 | 0.75 | 1.27 |
| Li30–O1 | 2.014 | 1 | 0.186 | 0.75 | 1.27 |
| Li10–O1 | 2.015 | 1 | 0.185 | 0.75 | 1.27 |
| Li14–O6 | 2.015 | 1 | 0.185 | 0.75 | 1.27 |
| Li29–O5 | 2.016 | 1 | 0.185 | 0.75 | 1.27 |
| Li30–O9 | 2.018 | 1 | 0.184 | 0.75 | 1.27 |
| Li4–O6 | 2.019 | 1 | 0.183 | 0.75 | 1.27 |
| Li9–O1 | 2.019 | 1 | 0.184 | 0.75 | 1.27 |
| Li1–O7 | 2.020 | 1 | 0.181 | 0.75 | 1.27 |
| Li4–O2 | 2.021 | 1 | 0.182 | 0.75 | 1.27 |
| Li1–O3 | 2.022 | 1 | 0.180 | 0.75 | 1.27 |
| Li23–O8 | 2.022 | 1 | 0.183 | 0.75 | 1.27 |
| Li18–O4 | 2.023 | 1 | 0.182 | 0.75 | 1.27 |
| Li18–O12 | 2.023 | 1 | 0.182 | 0.75 | 1.27 |
| Li23–O12 | 2.024 | 1 | 0.182 | 0.75 | 1.28 |
| Li20–O9 | 2.025 | 1 | 0.181 | 0.75 | 1.28 |
| Li16–O12 | 2.027 | 1 | 0.180 | 0.75 | 1.28 |
| Li7–O10 | 2.028 | 1 | 0.180 | 0.75 | 1.28 |
| Li9–O9 | 2.029 | 1 | 0.179 | 0.75 | 1.28 |
| Li26–O12 | 2.029 | 1 | 0.179 | 0.75 | 1.28 |
| Li27–O10 | 2.029 | 1 | 0.180 | 0.75 | 1.28 |
| Li29–O9 | 2.034 | 1 | 0.177 | 0.75 | 1.28 |
| Li26–O4 | 2.049 | 1 | 0.171 | 0.76 | 1.29 |
| Li16–O8 | 2.054 | 1 | 0.169 | 0.76 | 1.29 |
| Li13–O8 | 2.059 | 1 | 0.167 | 0.76 | 1.30 |
| Li13–O4 | 2.059 | 1 | 0.167 | 0.76 | 1.30 |
| Li21–O11 | 2.065 | 1 | 0.167 | 0.76 | 1.30 |
| Li11–O11 | 2.067 | 1 | 0.166 | 0.76 | 1.30 |
| Li19–O1 | 2.091 | 1 | 0.154 | 0.77 | 1.32 |
| Li19–O5 | 2.112 | 1 | 0.147 | 0.78 | 1.33 |
| Li17–O2 | 2.223 | 1 | 0.115 | 0.80 | 1.42 |
| Li17–O6 | 2.225 | 1 | 0.114 | 0.80 | 1.42 |
| Li25–N6 | 1.990 | 1 | 0.188 | 0.74 | 1.25 |
| Li15–N6 | 1.993 | 1 | 0.187 | 0.74 | 1.26 |
| Li8–N5 | 2.013 | 1 | 0.179 | 0.74 | 1.27 |
| Li28–N5 | 2.015 | 1 | 0.178 | 0.75 | 1.27 |
| Li5–N2 | 2.026 | 1 | 0.200 | 0.75 | 1.28 |
| Li5–N4 | 2.026 | 1 | 0.200 | 0.75 | 1.28 |
| Li22–N6 | 2.051 | 1 | 0.201 | 0.74 | 1.31 |
| Li3–N3 | 2.052 | 1 | 0.198 | 0.74 | 1.31 |
| Li2–N6 | 2.053 | 1 | 0.200 | 0.74 | 1.31 |
| Li3–N1 | 2.055 | 1 | 0.197 | 0.74 | 1.32 |
| Li12–N4 | 2.056 | 1 | 0.161 | 0.76 | 1.30 |
| Li12–N2 | 2.061 | 1 | 0.159 | 0.76 | 1.30 |
| Li1–N1 | 2.069 | 1 | 0.165 | 0.77 | 1.30 |
| Li2–N2 | 2.071 | 1 | 0.159 | 0.77 | 1.30 |
| Li22–N4 | 2.074 | 1 | 0.158 | 0.77 | 1.31 |
| Li28–N3 | 2.076 | 1 | 0.173 | 0.77 | 1.31 |
| Li1–N3 | 2.081 | 1 | 0.161 | 0.77 | 1.31 |
| Li15–N4 | 2.081 | 1 | 0.188 | 0.75 | 1.33 |
| Li8–N1 | 2.082 | 1 | 0.172 | 0.75 | 1.33 |
| Li25–N2 | 2.083 | 1 | 0.187 | 0.75 | 1.33 |
| Li21–N5 | 2.093 | 1 | 0.173 | 0.75 | 1.34 |
| Li11–N5 | 2.095 | 1 | 0.172 | 0.75 | 1.34 |
| Li11–N3 | 2.116 | 1 | 0.165 | 0.76 | 1.35 |
| Li21–N1 | 2.116 | 1 | 0.165 | 0.76 | 1.35 |
| Li3–N4 | 2.232 | 1 | 0.122 | 0.80 | 1.43 |
| Li3–N2 | 2.235 | 1 | 0.121 | 0.80 | 1.43 |
| Li7–Li8 | 2.235 | 1 | 0.088 | 1.03 | 1.21 |
| Li27–Li28 | 2.238 | 1 | 0.088 | 1.03 | 1.21 |
| Li7–Li9 | 2.250 | 1 | 0.078 | 1.04 | 1.22 |
| Li27–Li29 | 2.250 | 1 | 0.079 | 1.04 | 1.22 |
| Li24–Li30 | 2.254 | 1 | 0.076 | 1.04 | 1.22 |
| Li14–Li20 | 2.255 | 1 | 0.076 | 1.04 | 1.22 |
| Li26–Li30 | 2.262 | 1 | 0.076 | 1.22 | 1.04 |
| Li15–Li16 | 2.263 | 1 | 0.073 | 1.22 | 1.04 |
| Li16–Li20 | 2.263 | 1 | 0.076 | 1.22 | 1.04 |
| Li18–Li9 | 2.264 | 1 | 0.075 | 1.22 | 1.04 |
| Li23–Li29 | 2.265 | 1 | 0.075 | 1.22 | 1.04 |
| Li25–Li26 | 2.265 | 1 | 0.073 | 1.22 | 1.04 |
| Li10–Li4 | 2.269 | 1 | 0.072 | 1.18 | 1.09 |
| Li21–Li24 | 2.270 | 1 | 0.078 | 1.07 | 1.20 |
| Li11–Li14 | 2.271 | 1 | 0.078 | 1.07 | 1.20 |
| Li18–Li2 | 2.271 | 1 | 0.076 | 1.02 | 1.25 |
| Li22–Li23 | 2.271 | 1 | 0.076 | 1.25 | 1.02 |
| Li10–Li6 | 2.298 | 1 | 0.076 | 1.06 | 1.24 |
| Li1–Li4 | 2.302 | 1 | 0.076 | 1.06 | 1.24 |
| Li21–Li8 | 2.303 | 1 | 0.074 | 1.01 | 1.29 |
| Li2–Li25 | 2.304 | 1 | 0.085 | 1.29 | 1.01 |
| Li11–Li28 | 2.305 | 1 | 0.074 | 1.01 | 1.29 |
| Li15–Li22 | 2.305 | 1 | 0.085 | 1.01 | 1.29 |
| Li12–Li13 | 2.306 | 1 | 0.074 | 1.29 | 1.01 |
| Li24–Li7 | 2.310 | 1 | 0.081 | 1.02 | 1.29 |
| Li14–Li27 | 2.311 | 1 | 0.082 | 1.02 | 1.29 |
| Li22–Li5 | 2.311 | 1 | 0.072 | 1.11 | 1.20 |
| Li2–Li5 | 2.312 | 1 | 0.072 | 1.11 | 1.20 |
| Li24–Li27 | 2.312 | 1 | 0.076 | 1.13 | 1.18 |
| Li14–Li7 | 2.315 | 1 | 0.075 | 1.11 | 1.20 |
| Li16–Li23 | 2.315 | 1 | 0.078 | 1.27 | 1.04 |
| Li18–Li26 | 2.316 | 1 | 0.078 | 1.27 | 1.04 |
| Li19–Li30 | 2.317 | 1 | 0.078 | 1.16 | 1.16 |
| Li20–Li29 | 2.317 | 1 | 0.077 | 1.27 | 1.04 |
| Li13–Li6 | 2.318 | 1 | 0.077 | 1.04 | 1.27 |
| Li18–Li6 | 2.318 | 1 | 0.078 | 1.21 | 1.11 |
| Li30–Li9 | 2.318 | 2 | 0.078 | 1.15 | 1.17 |
| Li12–Li5 | 2.319 | 1 | 0.078 | 1.02 | 1.30 |
| Li18–Li26 | 2.319 | 1 | 0.077 | 1.28 | 1.04 |
| Li20–Li29 | 2.319 | 1 | 0.080 | 1.04 | 1.28 |
| Li23–Li6 | 2.319 | 1 | 0.078 | 1.16 | 1.16 |
| Li10–Li19 | 2.320 | 1 | 0.076 | 1.04 | 1.28 |
| Li13–Li16 | 2.320 | 1 | 0.077 | 1.18 | 1.14 |
| Li13–Li6 | 2.320 | 1 | 0.077 | 1.04 | 1.28 |
| Li10–Li29 | 2.321 | 1 | 0.077 | 1.09 | 1.23 |
| Li13–Li26 | 2.321 | 1 | 0.077 | 1.14 | 1.18 |
| Li16–Li23 | 2.321 | 1 | 0.078 | 1.04 | 1.28 |
| Li10–Li9 | 2.322 | 1 | 0.077 | 1.09 | 1.23 |
| Li12–Li5 | 2.322 | 1 | 0.077 | 1.02 | 1.30 |
| Li10–Li19 | 2.323 | 1 | 0.076 | 1.05 | 1.28 |
| Li15–Li2 | 2.324 | 1 | 0.079 | 1.05 | 1.28 |
| Li19–Li20 | 2.324 | 1 | 0.078 | 1.12 | 1.21 |
| Li14–Li27 | 2.325 | 1 | 0.078 | 1.02 | 1.30 |
| Li22–Li25 | 2.325 | 1 | 0.079 | 1.28 | 1.05 |
| Li24–Li7 | 2.326 | 1 | 0.079 | 1.02 | 1.30 |
| Li29–Li30 | 2.326 | 1 | 0.079 | 1.19 | 1.14 |
| Li16–Li18 | 2.327 | 1 | 0.079 | 1.21 | 1.12 |
| Li23–Li26 | 2.327 | 1 | 0.079 | 1.14 | 1.19 |
| Li20–Li9 | 2.329 | 1 | 0.079 | 1.09 | 1.23 |
| Li12–Li25 | 2.331 | 1 | 0.081 | 1.05 | 1.28 |
| Li15–Li22 | 2.331 | 1 | 0.081 | 1.31 | 1.03 |
| Li27–Li4 | 2.331 | 1 | 0.083 | 1.31 | 1.03 |
| Li2–Li25 | 2.332 | 1 | 0.081 | 1.03 | 1.31 |
| Li4–Li7 | 2.333 | 1 | 0.083 | 1.03 | 1.31 |
| Li5–Li6 | 2.336 | 1 | 0.075 | 1.19 | 1.14 |
| Li12–Li15 | 2.336 | 1 | 0.081 | 1.03 | 1.31 |
| Li17–Li4 | 2.342 | 1 | 0.073 | 1.03 | 1.31 |
| Li17–Li4 | 2.344 | 1 | 0.073 | 1.03 | 1.31 |
| Li13–Li19 | 2.345 | 1 | 0.070 | 1.31 | 1.03 |
| Li11–Li28 | 2.346 | 1 | 0.081 | 1.31 | 1.03 |
| Li21–Li8 | 2.347 | 1 | 0.081 | 1.31 | 1.03 |
| Li17–Li24 | 2.349 | 1 | 0.075 | 1.06 | 1.29 |
| Li14–Li17 | 2.350 | 1 | 0.075 | 1.29 | 1.06 |
| Li21–Li28 | 2.370 | 1 | 0.078 | 1.02 | 1.35 |
| Li11–Li8 | 2.376 | 1 | 0.078 | 1.02 | 1.35 |
| Li1–Li8 | 2.387 | 1 | 0.077 | 1.00 | 1.38 |
| Li1–Li28 | 2.391 | 1 | 0.077 | 1.00 | 1.39 |
| Li17–Li19 | 2.486 | 1 | 0.061 | 0.99 | 1.49 |
| Li1–Li3 | 2.581 | 1 | 0.078 | 0.95 | 1.63 |
| Li3–Li5 | 2.661 | 1 | 0.070 | 0.96 | 1.70 |

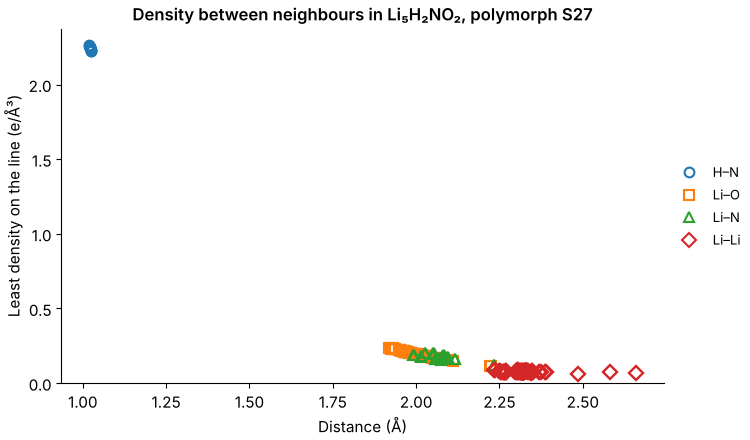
The least electron density on the straight line between each pair of neighbours, against their distance.

This is the density in e/Å³ along the densest contact of each pair of elements, against the share of the way from the first atom to the second.

| Share | H–N, 1.02 Å | Li–O, 1.92 Å | Li–N, 2.05 Å | Li–Li, 2.23 Å |
| --- | --- | --- | --- | --- |
| 0.15 | 2.42 | 4.28 | 3.52 | 2.67 |
| 0.20 | 2.31 | 1.68 | 1.31 | 0.927 |
| 0.25 | 2.27 | 0.713 | 0.541 | 0.356 |
| 0.30 | 2.28 | 0.357 | 0.274 | 0.166 |
| 0.35 | 2.34 | 0.244 | 0.202 | 0.108 |
| 0.40 | 2.44 | 0.245 | 0.217 | 0.0917 |
| 0.45 | 2.57 | 0.31 | 0.28 | 0.0885 |
| 0.50 | 2.74 | 0.43 | 0.383 | 0.0886 |
| 0.55 | 2.95 | 0.622 | 0.538 | 0.0887 |
| 0.60 | 3.19 | 0.93 | 0.775 | 0.0921 |
| 0.65 | 3.48 | 1.42 | 1.14 | 0.108 |
| 0.70 | 3.98 | 2.17 | 1.65 | 0.165 |
| 0.75 | 5.44 | 3.3 | 2.37 | 0.354 |
| 0.80 | 10.6 | 4.85 | 3.26 | 0.922 |
| 0.85 | 29.5 | 6.82 | 4.46 | 2.67 |

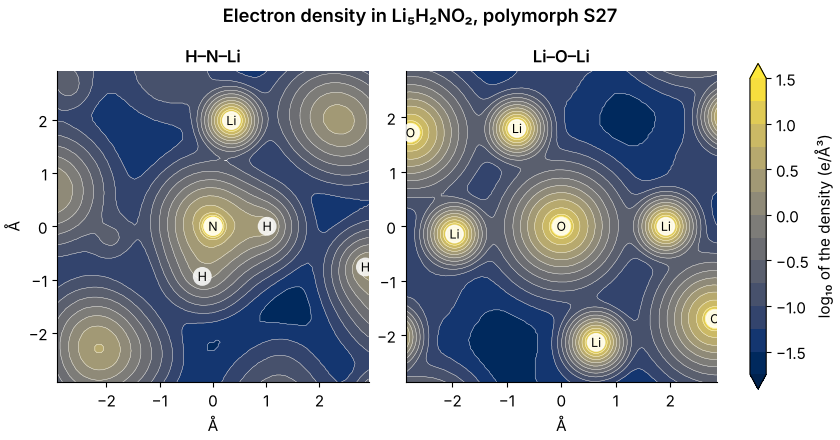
The density of all electrons in planes through H–N–Li and Li–O–Li, with contours a quarter of a decade apart. Atoms within 0.35 Å of a plane are labelled.

The electron localisation function, ELF, is near 1 where electrons pair, 0.5 in a uniform gas, and near 0 between closed shells. It was found from the smooth valence orbitals on a grid of 28×48×90 points, so it is only qualitative near a nucleus, and means nothing inside the cores. These are its values along the same lines.

| Share | H–N | Li–O | Li–N | Li–Li |
| --- | --- | --- | --- | --- |
| 0.25 | 0.98 | 0.49 | 0.33 | 0.30 |
| 0.30 | 0.97 | 0.09 | 0.03 | 0.00 |
| 0.35 | 0.95 | 0.02 | 0.03 | 0.02 |
| 0.40 | 0.93 | 0.09 | 0.15 | 0.03 |
| 0.45 | 0.90 | 0.32 | 0.52 | 0.03 |
| 0.50 | 0.85 | 0.60 | 0.80 | 0.04 |
| 0.55 | 0.78 | 0.76 | 0.88 | 0.04 |
| 0.60 | 0.69 | 0.82 | 0.91 | 0.04 |
| 0.65 | 0.56 | 0.84 | 0.91 | 0.00 |
| 0.70 | 0.42 | 0.84 | 0.90 | 0.02 |
| 0.75 | 0.28 | 0.82 | 0.87 | 0.34 |

| Pair | Mean ELF where the density is least |
| --- | --- |
| H–N | 0.97 |
| Li–O | 0.03 |
| Li–N | 0.03 |
| Li–Li | 0.04 |

Its maxima above 0.6 that lie over 0.45 Å from every nucleus mark bonding pairs, lone pairs, or the closed outer shell of an anion or a cation. One this close to a heavy atom can lie inside its core. In a void with almost no density the function is unreliable. Those over 0.5 Å beyond the nearest atom's covalent radius aren't listed. This is the highest beside each site.

| Nearest site | ELF | Fractional position | Distance (Å) | Next nearest | Its distance (Å) |
| --- | --- | --- | --- | --- | --- |
| N3 | 0.92 | 0.679 0.896 0.067 | 0.75 | Li3 | 1.33 |
| N1 | 0.92 | 0.321 0.104 0.078 | 0.71 | H4 | 1.41 |
| N5 | 0.92 | 0.357 0.542 0.133 | 0.76 | Li11 | 1.38 |
| N4 | 0.92 | 0.357 0.917 0.889 | 0.69 | H7 | 1.44 |
| N6 | 0.92 | 0.107 0.417 0.867 | 0.76 | Li2 | 1.33 |
| N2 | 0.92 | 0.643 0.083 0.889 | 0.68 | H9 | 1.43 |
| O6 | 0.84 | 0.929 0.854 0.444 | 0.62 | Li19 | 1.38 |
| O2 | 0.84 | 0.071 0.146 0.444 | 0.62 | Li19 | 1.37 |
| O3 | 0.84 | 0.714 0.104 0.278 | 0.59 | Li17 | 1.41 |
| O7 | 0.84 | 0.250 0.896 0.278 | 0.64 | Li17 | 1.31 |
| O11 | 0.84 | 0.857 0.542 0.267 | 0.63 | Li27 | 1.50 |
| O8 | 0.84 | 0.750 0.896 0.711 | 0.62 | Li6 | 1.41 |
| O4 | 0.84 | 0.214 0.125 0.700 | 0.62 | Li6 | 1.49 |
| O5 | 0.84 | 0.393 0.896 0.589 | 0.62 | Li6 | 1.42 |
| O12 | 0.84 | 0.500 0.542 0.700 | 0.61 | Li23 | 1.52 |
| O9 | 0.84 | 0.929 0.458 0.556 | 0.63 | Li30 | 1.40 |
| O1 | 0.84 | 0.571 0.146 0.556 | 0.61 | Li10 | 1.47 |
| O10 | 0.84 | 0.571 0.542 0.400 | 0.61 | Li27 | 1.43 |

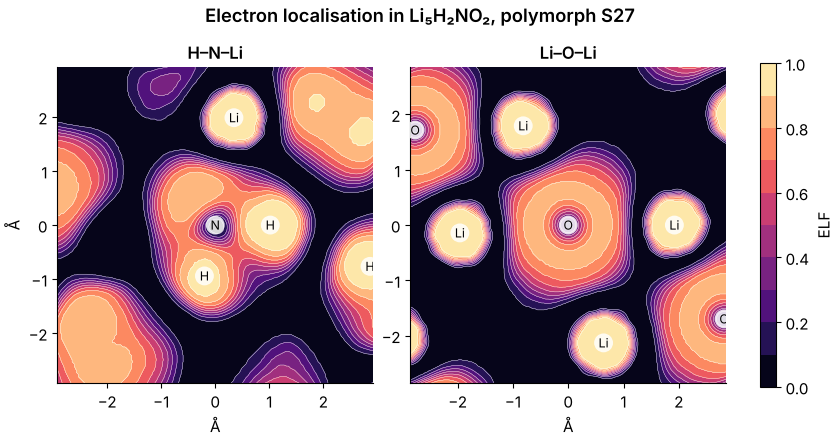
The electron localisation function of the valence electrons in planes through H–N–Li and Li–O–Li. Atoms within 0.35 Å of a plane are labelled, and values inside their cores mean nothing. Any specks or ragged edges where the density is low are numerical noise.

VASP averages an electron's electrostatic energy in the smooth density over a small sphere round each nucleus. Between atoms of one element, a lower energy tends to bind the core electrons more tightly. It isn't a core level, which also feels exchange and correlation, and the true shape of the atom's own shells inside its sphere. So calculated core levels can split by more or less. These are VASP's values in eV, with the atoms in order of atomic number.

```
 average (electrostatic) potential at core
       1 -37.2362       2 -36.6301       3 -37.3566       4 -36.6324       5 -37.0970
       6 -36.6521       7 -37.3602       8 -36.4522       9 -37.2251      10 -36.4599
      11 -37.1003      12 -36.6475      13 -41.5544      14 -42.5794      15 -42.2067
      16 -41.3745      17 -42.4876      18 -42.0882      19 -41.2290      20 -41.5212
      21 -41.7708      22 -41.8228      23 -41.6782      24 -42.8469      25 -42.1567
      26 -41.4991      27 -42.5686      28 -42.2035      29 -41.5729      30 -42.1639
      31 -41.6572      32 -41.7782      33 -41.6726      34 -42.5791      35 -42.1633
      36 -41.4971      37 -42.5734      38 -42.2057      39 -41.2274      40 -41.5308
      41 -41.7675      42 -41.7818      43-123.2330      44-124.0675      45-123.2307
      46-124.0714      47-123.2476      48-123.8868      49-120.5566      50-120.1533
      51-119.7935      52-120.9617      53-120.5524      54-120.1526      55-119.7909
      56-120.9616      57-120.5970      58-120.2176      59-120.0464      60-120.9704
```

| Site | Energy at the core (eV) | Below the element's mean (eV) | Madelung potential of the Bader charges (V) | Of the nominal charges (V) |
| --- | --- | --- | --- | --- |
| Li1 | -41.554 | -0.37 | -11.89 | -15.25 |
| Li2 | -42.579 | +0.65 | -9.76 | -12.81 |
| Li3 | -42.207 | +0.28 | -10.36 | -9.71 |
| Li4 | -41.374 | -0.55 | -11.48 | -14.79 |
| Li5 | -42.488 | +0.56 | -9.88 | -14.34 |
| Li6 | -42.088 | +0.16 | -10.42 | -14.21 |
| Li7 | -41.229 | -0.70 | -11.53 | -14.88 |
| Li8 | -41.521 | -0.40 | -11.53 | -14.45 |
| Li9 | -41.771 | -0.15 | -10.82 | -14.29 |
| Li10 | -41.823 | -0.10 | -10.81 | -14.29 |
| Li11 | -41.678 | -0.25 | -10.98 | -12.92 |
| Li12 | -42.847 | +0.92 | -10.10 | -13.90 |
| Li13 | -42.157 | +0.23 | -10.33 | -14.07 |
| Li14 | -41.499 | -0.43 | -11.20 | -14.43 |
| Li15 | -42.569 | +0.64 | -9.84 | -12.84 |
| Li16 | -42.203 | +0.28 | -10.18 | -13.79 |
| Li17 | -41.573 | -0.35 | -11.37 | -14.33 |
| Li18 | -42.164 | +0.24 | -10.25 | -13.87 |
| Li19 | -41.657 | -0.27 | -11.07 | -14.57 |
| Li20 | -41.778 | -0.15 | -10.82 | -14.29 |
| Li21 | -41.673 | -0.25 | -10.97 | -12.90 |
| Li22 | -42.579 | +0.65 | -9.76 | -12.78 |
| Li23 | -42.163 | +0.24 | -10.25 | -13.87 |
| Li24 | -41.497 | -0.43 | -11.20 | -14.43 |
| Li25 | -42.573 | +0.65 | -9.83 | -12.83 |
| Li26 | -42.206 | +0.28 | -10.18 | -13.79 |
| Li27 | -41.227 | -0.70 | -11.54 | -14.89 |
| Li28 | -41.531 | -0.39 | -11.54 | -14.47 |
| Li29 | -41.767 | -0.16 | -10.82 | -14.29 |
| Li30 | -41.782 | -0.14 | -10.81 | -14.28 |
| H1 | -37.236 | +0.33 | -11.05 | -19.10 |
| H2 | -36.630 | -0.27 | -10.86 | -19.91 |
| H3 | -37.357 | +0.45 | -10.63 | -18.69 |
| H4 | -36.632 | -0.27 | -10.90 | -20.06 |
| H5 | -37.097 | +0.19 | -10.87 | -17.55 |
| H6 | -36.652 | -0.25 | -11.29 | -18.89 |
| H7 | -37.360 | +0.46 | -10.63 | -18.66 |
| H8 | -36.452 | -0.45 | -11.25 | -18.76 |
| H9 | -37.225 | +0.32 | -11.05 | -19.16 |
| H10 | -36.460 | -0.44 | -11.26 | -18.77 |
| H11 | -37.100 | +0.20 | -10.82 | -17.54 |
| H12 | -36.648 | -0.26 | -11.29 | -18.92 |
| N1 | -123.233 | -0.39 | +18.97 | +43.43 |
| N2 | -124.067 | +0.44 | +21.60 | +43.94 |
| N3 | -123.231 | -0.39 | +18.95 | +43.42 |
| N4 | -124.071 | +0.45 | +21.63 | +43.96 |
| N5 | -123.248 | -0.38 | +18.96 | +44.00 |
| N6 | -123.887 | +0.26 | +20.85 | +45.27 |
| O1 | -120.557 | +0.16 | +20.91 | +22.14 |
| O2 | -120.153 | -0.24 | +20.28 | +21.72 |
| O3 | -119.793 | -0.60 | +19.68 | +21.67 |
| O4 | -120.962 | +0.57 | +21.38 | +22.53 |
| O5 | -120.552 | +0.16 | +20.90 | +22.13 |
| O6 | -120.153 | -0.24 | +20.27 | +21.72 |
| O7 | -119.791 | -0.61 | +19.67 | +21.65 |
| O8 | -120.962 | +0.57 | +21.37 | +22.53 |
| O9 | -120.597 | +0.20 | +21.02 | +22.34 |
| O10 | -120.218 | -0.18 | +20.51 | +22.02 |
| O11 | -120.046 | -0.35 | +20.29 | +22.24 |
| O12 | -120.970 | +0.57 | +21.51 | +23.10 |

The Madelung potentials are Ewald sums over point charges at the other nuclei. A higher one binds electrons more tightly, but it leaves out the atom's own charge and the shapes of its neighbours, so it need not follow small shifts. Their energy, E = ½ Σ qV, is -7.85 eV per atom with the Bader charges and -16.39 with the nominal ones.

## Thermal expansion and heat capacity of polymorph S27

The phonons here are calculated in the learned interatomic potential that was used for the structure search.

A harmonic crystal doesn't expand. A real one does because its frequencies change with strain, so that straining it can lower the phonons' free energy at the cost of some elastic energy. Two routes are taken. The first expands to first order about the static structure, which gives every direction. The second finds the least of the free energy over several volumes, which also gives the bulk modulus against temperature, but it keeps the static shape of the cell at each volume. Neither includes the change of frequency that the phonons' own amplitudes bring.

### Polymorph S27

The structure (P1, 60 atoms) was taken from DFT and relaxed again in the learned potential, since phonons need a structure at rest in the forces that are used. Its volume went from 7.775 to 7.748 Å³ per atom, a change of −0.3%, and the furthest that an atom moved within the cell was 0.063 Å. The conventional cell is then a = 4.625, b = 7.306 and c = 14.471 Å, with α = 90.0°, β = 90.0° and γ = 108.1°.

The force constants come from moving each of the 60 atoms of the primitive cell by ±0.02 Å along three axes, in a supercell of 4200 atoms. On a mesh of 12×8×4 wave vectors, which avoids Γ, the frequencies reach 106.45 THz and average 20.15 THz. As interpolated, the lowest is imaginary, at 1.85i THz, and the 0.16% of the modes that are imaginary or under 0.1 THz are left out of every sum.

The softest interpolated modes were calculated again in supercells that hold their wave vectors, which are given in the conventional cell's reciprocal axes.

| q | Atoms in the supercell | Lowest mode as interpolated (THz) | Calculated directly (THz) |
| --- | --- | --- | --- |
| (−1/2, 0, 0) | 120 | 1.89i | 1.76i |

The mesh's modes are spread as follows, per atom of the crystal. Each mode is divided among the elements by their shares of its kinetic energy.

| Frequency (THz) | All | H | Li | N | O |
| --- | --- | --- | --- | --- | --- |
| 0.00 to 3.55 | 0.0413 | 0.0098 | 0.0134 | 0.0092 | 0.0090 |
| 3.55 to 7.10 | 0.2849 | 0.0285 | 0.1268 | 0.0727 | 0.0569 |
| 7.10 to 10.65 | 0.5935 | 0.0481 | 0.2834 | 0.1074 | 0.1546 |
| 10.65 to 14.19 | 0.7697 | 0.0588 | 0.3545 | 0.0670 | 0.2895 |
| 14.19 to 17.74 | 0.5087 | 0.0573 | 0.3916 | 0.0119 | 0.0479 |
| 17.74 to 21.29 | 0.3729 | 0.0535 | 0.2775 | 0.0081 | 0.0337 |
| 21.29 to 24.84 | 0.1241 | 0.0599 | 0.0519 | 0.0041 | 0.0083 |
| 46.13 to 49.68 | 0.1000 | 0.0931 | 0.0002 | 0.0067 | 0.0000 |
| 99.36 to 102.91 | 0.0333 | 0.0318 | 0.0000 | 0.0016 | 0.0000 |
| 102.91 to 106.46 | 0.1667 | 0.1559 | 0.0000 | 0.0108 | 0.0000 |

#### Heat capacity and entropy

With x = hν/kT, a mode adds k·x²eˣ/(eˣ − 1)² to the heat capacity, k[x/(eˣ − 1) − ln(1 − e⁻ˣ)] to the entropy, and hν/2 + kT ln(1 − e⁻ˣ) to the free energy. These are averaged over the mesh, and given per atom. The mean square frequency is 973.37 THz², which corresponds to a Debye temperature of (h/k)·√(5⟨ν²⟩/3) = 1933 K.

| T (K) | Free energy (meV) | Energy (meV) | Entropy (k) | Cv (k) | Cv (J/(g K)) |
| --- | --- | --- | --- | --- | --- |
| 0 | 125.00 | 125.00 | 0.0000 | 0.0000 | 0.0000 |
| 30 | 124.99 | 125.01 | 0.0078 | 0.0199 | 0.0200 |
| 40 | 124.98 | 125.04 | 0.0164 | 0.0426 | 0.0428 |
| 50 | 124.96 | 125.09 | 0.0295 | 0.0786 | 0.0790 |
| 75 | 124.84 | 125.41 | 0.0870 | 0.2290 | 0.2301 |
| 100 | 124.56 | 126.12 | 0.1811 | 0.4432 | 0.4455 |
| 125 | 124.04 | 127.33 | 0.3058 | 0.6845 | 0.6880 |
| 150 | 123.23 | 129.07 | 0.4519 | 0.9242 | 0.9289 |
| 200 | 120.59 | 133.99 | 0.7776 | 1.3434 | 1.3503 |
| 250 | 116.51 | 140.50 | 1.1133 | 1.6620 | 1.6705 |
| 300 | 111.01 | 148.19 | 1.4381 | 1.8954 | 1.9051 |
| 350 | 104.15 | 156.74 | 1.7438 | 2.0668 | 2.0774 |
| 400 | 96.01 | 165.94 | 2.0286 | 2.1950 | 2.2062 |
| 450 | 86.70 | 175.62 | 2.2930 | 2.2929 | 2.3047 |
| 500 | 76.28 | 185.67 | 2.5387 | 2.3696 | 2.3817 |
| 600 | 52.46 | 206.60 | 2.9813 | 2.4811 | 2.4938 |
| 700 | 25.06 | 228.33 | 3.3699 | 2.5585 | 2.5716 |
| 800 | −5.50 | 250.64 | 3.7154 | 2.6163 | 2.6297 |
| 900 | −38.88 | 273.39 | 4.0263 | 2.6619 | 2.6755 |
| 1000 | −74.81 | 296.49 | 4.3088 | 2.6994 | 2.7132 |

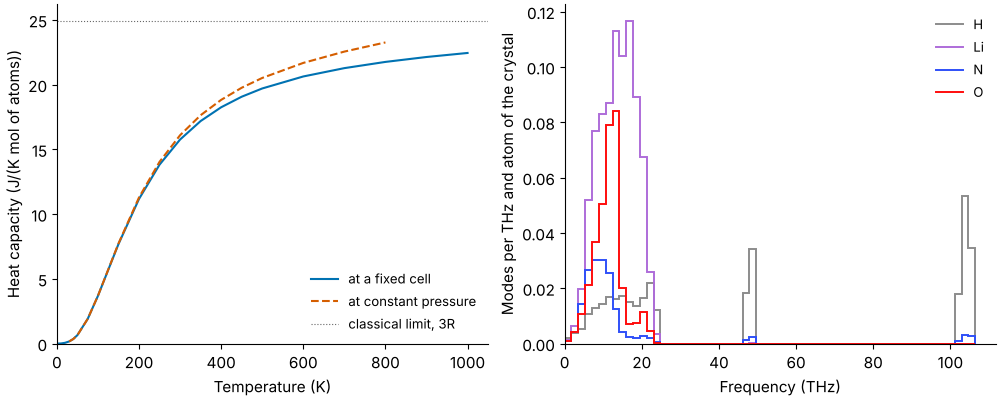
The lattice's heat capacity in S27 (left), and the density of the phonons from which it comes, divided among the elements by their shares of each mode's kinetic energy (right). The curve at constant pressure ends before the strain from warming passes 1.7% in the mean or 3% in one direction.

#### Stiffness

The cell was strained by ±0.6% in each of the six Voigt directions, with shears as engineering strains, and its atoms were relaxed each time. x, y and z are the Cartesian axes in which the conventional cell's unit vectors are a = (−1.000, 0.000, 0.000), b = (0.310, 0.951, 0.000), c = (0.000, 0.000, −1.000). Stresses are in GPa, and positive in tension.

| Strain | xx | yy | zz | yz | xz | xy | Energy (meV/atom) | Largest shift (Å) |
| --- | --- | --- | --- | --- | --- | --- | --- | --- |
| +xx | 0.930 | 0.128 | 0.074 | −0.001 | 0.000 | 0.002 | 0.136 | 0.016 |
| −xx | −0.953 | −0.138 | −0.076 | −0.001 | 0.000 | −0.003 | 0.139 | 0.015 |
| +yy | 0.127 | 0.916 | 0.144 | −0.001 | 0.000 | 0.006 | 0.134 | 0.022 |
| −yy | −0.139 | −0.938 | −0.147 | −0.001 | 0.000 | −0.008 | 0.136 | 0.022 |
| +zz | 0.070 | 0.137 | 0.595 | −0.001 | 0.000 | −0.017 | 0.088 | 0.030 |
| −zz | −0.080 | −0.154 | −0.621 | −0.001 | 0.000 | 0.013 | 0.090 | 0.031 |
| +yz | −0.002 | −0.002 | −0.002 | 0.203 | −0.014 | 0.000 | 0.029 | 0.029 |
| −yz | −0.002 | −0.002 | −0.002 | −0.205 | 0.014 | 0.000 | 0.030 | 0.029 |
| +xz | −0.002 | 0.000 | −0.002 | −0.015 | 0.154 | 0.000 | 0.022 | 0.034 |
| −xz | −0.002 | 0.000 | −0.001 | 0.013 | −0.154 | 0.000 | 0.022 | 0.033 |
| +xy | −0.001 | 0.003 | −0.013 | −0.001 | 0.000 | 0.305 | 0.045 | 0.014 |
| −xy | −0.006 | −0.011 | 0.018 | −0.001 | 0.000 | −0.307 | 0.045 | 0.013 |

Each column of the stiffness is the difference between two such stresses over 0.012. So C₁₁ = (0.930 − (−0.953))/0.012 = 157.0 GPa. Making the matrix symmetric and giving it the relaxed structure's symmetry changes no entry by more than 0.1 GPa.

| C (GPa) | xx | yy | zz | yz | xz | xy |
| --- | --- | --- | --- | --- | --- | --- |
| xx | 157.0 | 22.2 | 12.5 | 0.0 | 0.0 | 0.5 |
| yy | 22.2 | 154.5 | 24.3 | 0.0 | 0.0 | 1.2 |
| zz | 12.5 | 24.3 | 101.3 | 0.0 | 0.0 | −2.6 |
| yz | 0.0 | 0.0 | 0.0 | 34.0 | −2.3 | 0.0 |
| xz | 0.0 | 0.0 | 0.0 | −2.3 | 25.7 | 0.0 |
| xy | 0.5 | 1.2 | −2.6 | 0.0 | 0.0 | 51.0 |

Its least eigenvalue is 25.1 GPa, so it resists every strain. Its inverse is the compliance S, and one over the sum of S's upper left nine entries is the static bulk modulus under even pressure, 56.4 GPa.

#### Grüneisen parameters

The force constants were calculated again in each of the twelve strained cells. A mode with eigenvector e and angular frequency ω then has γᵢ = −⟨e|∂D/∂εᵢ|e⟩/(2ω²) = −∂ln ω/∂εᵢ, where D is the dynamical matrix, and its volume parameter is the mean of γ along x, y and z. The optical modes at Γ are these. Modes within 0.005 THz share their mean. No separate long-range electric term is added to the phonons, so the splitting of longitudinal from transverse optical modes is missing at Γ and rough near it.

| Mode | THz | Mostly | γ xx | γ yy | γ zz | γ volume |
| --- | --- | --- | --- | --- | --- | --- |
| 4 | 2.41 | H 40% | −0.41 | −4.56 | 0.12 | −1.62 |
| 5 | 2.54 | Li 35% | 2.68 | −0.28 | 1.94 | 1.44 |
| 6 | 2.72 | Li 44% | 1.57 | 2.36 | 1.31 | 1.75 |
| 7 | 3.89 | Li 48% | 2.62 | 2.51 | 1.50 | 2.21 |
| 8 | 4.01 | Li 43% | 1.38 | 1.33 | 0.89 | 1.20 |
| 9 | 4.86 | Li 39% | 1.01 | 1.60 | −0.55 | 0.69 |
| 10 | 5.14 | H 41% | 1.25 | 2.79 | −3.68 | 0.12 |
| 11 | 5.32 | Li 53% | 2.03 | 1.52 | 0.21 | 1.25 |
| 12 | 5.69 | Li 55% | 2.13 | 1.97 | 1.62 | 1.91 |
| 13 | 5.75 | Li 62% | 2.19 | 2.26 | 1.79 | 2.08 |
| 14 | 6.04 | Li 57% | 2.31 | 1.81 | −0.46 | 1.22 |
| 15 | 6.14 | Li 60% | 2.42 | 2.29 | 1.72 | 2.14 |
| 16 | 6.16 | Li 62% | 1.88 | 2.62 | 0.50 | 1.67 |
| 17 | 6.30 | N 37% | 0.09 | 2.25 | 1.29 | 1.21 |
| 18 | 6.34 | Li 65% | 2.62 | 2.25 | 0.61 | 1.83 |
| 19 | 6.57 | Li 56% | 2.46 | 1.46 | 1.11 | 1.68 |
| 20 | 6.70 | Li 53% | 1.69 | 2.03 | 1.00 | 1.57 |
| 21 | 6.87 | Li 84% | 3.43 | 2.28 | 0.85 | 2.19 |
| 22 | 6.87 | Li 79% | 3.25 | 2.27 | 1.52 | 2.35 |
| 23 | 6.96 | Li 46% | 2.42 | 0.84 | 1.87 | 1.71 |
| 24 | 7.01 | Li 67% | 2.56 | 1.95 | 0.88 | 1.80 |
| 25 | 7.09 | Li 51% | 1.53 | 1.85 | 0.76 | 1.38 |
| 26 | 7.20 | Li 68% | 2.36 | 1.90 | 1.21 | 1.82 |
| 27 | 7.34 | Li 76% | 3.02 | 1.95 | 0.98 | 1.98 |
| 28 | 7.49 | Li 68% | 1.99 | 1.79 | 1.17 | 1.65 |
| 29 | 7.49 | Li 71% | 1.99 | 1.79 | 1.17 | 1.65 |
| 30 | 7.71 | Li 48% | 1.55 | 1.96 | 2.91 | 2.14 |
| 31 | 7.78 | Li 48% | 1.46 | 1.04 | 0.67 | 1.06 |
| 32 | 8.30 | Li 74% | 1.45 | 1.49 | 1.44 | 1.46 |
| 33 | 8.33 | Li 44% | 1.26 | 1.14 | 1.41 | 1.27 |
| 34 | 8.47 | N 30% | 1.02 | 0.48 | 1.05 | 0.85 |
| 35 | 8.58 | Li 75% | 1.14 | 1.67 | 1.29 | 1.37 |
| 36 | 8.68 | Li 54% | 2.57 | 0.57 | 2.01 | 1.72 |
| 37 | 8.71 | Li 47% | 1.47 | 1.44 | 0.76 | 1.22 |
| 38 | 9.01 | N 51% | 1.02 | 1.53 | 1.10 | 1.22 |
| 39 | 9.06 | Li 37% | 1.70 | 1.18 | 1.16 | 1.35 |
| 40 | 9.11 | Li 48% | 0.89 | 0.96 | 1.54 | 1.13 |
| 41 | 9.17 | N 42% | 1.65 | 1.15 | 1.43 | 1.41 |
| 42 | 9.45 | Li 36% | 1.30 | 1.10 | 0.33 | 0.91 |
| 43 | 9.47 | Li 41% | 1.55 | 0.87 | 1.94 | 1.46 |
| 44 | 9.61 | Li 56% | 1.13 | 1.80 | 0.94 | 1.29 |
| 45 | 9.66 | Li 56% | 1.29 | 1.54 | 1.82 | 1.55 |
| 46 | 9.69 | Li 46% | 1.50 | 1.14 | 0.83 | 1.16 |
| 47 | 9.75 | Li 46% | 1.14 | 0.85 | 0.96 | 0.98 |
| 48 | 9.95 | Li 36% | 1.36 | 1.28 | 1.56 | 1.40 |
| 49 | 10.06 | Li 66% | 1.05 | 2.43 | 0.57 | 1.35 |
| 50 | 10.08 | Li 42% | 1.15 | 1.67 | 1.32 | 1.38 |
| 51 | 10.10 | Li 34% | 1.14 | 1.14 | 1.01 | 1.10 |
| 52 | 10.17 | Li 71% | 0.91 | 1.94 | 1.52 | 1.46 |
| 53 | 10.19 | Li 46% | 1.04 | 1.42 | 0.87 | 1.11 |
| 54 | 10.29 | Li 41% | 0.84 | 1.70 | 1.20 | 1.25 |
| 55 | 10.57 | Li 42% | 1.41 | 1.28 | 1.24 | 1.31 |
| 56 | 10.58 | Li 58% | 1.42 | 1.45 | 1.52 | 1.46 |
| 57 | 10.66 | Li 58% | 1.15 | 1.99 | 0.88 | 1.34 |
| 58 | 10.69 | O 42% | 1.59 | 0.47 | 1.40 | 1.15 |
| 59 | 10.76 | Li 54% | 1.26 | 1.65 | 0.82 | 1.24 |
| 60 | 10.83 | Li 51% | 1.26 | 1.75 | 0.93 | 1.31 |
| 61 | 10.99 | Li 41% | 1.59 | 1.74 | 0.78 | 1.37 |
| 62 | 11.07 | O 48% | 1.25 | 1.39 | 0.84 | 1.16 |
| 63 | 11.14 | Li 48% | 1.65 | 2.04 | 1.19 | 1.63 |
| 64 | 11.22 | Li 47% | 1.33 | 1.58 | 0.63 | 1.18 |
| 65 | 11.40 | Li 51% | 1.27 | 1.76 | 1.12 | 1.38 |
| 66 | 11.47 | Li 51% | 0.96 | 1.42 | 0.79 | 1.06 |
| 67 | 11.49 | Li 54% | 1.26 | 1.75 | 1.39 | 1.46 |
| 68 | 11.52 | O 49% | 1.38 | 1.74 | 0.79 | 1.30 |
| 69 | 11.59 | Li 50% | 1.61 | 1.60 | 1.28 | 1.50 |
| 70 | 11.68 | Li 50% | 1.32 | 1.75 | 0.94 | 1.33 |
| 71 | 11.80 | O 51% | 1.24 | 1.34 | 0.89 | 1.16 |
| 72 | 11.81 | Li 50% | 1.40 | 1.75 | 1.12 | 1.42 |
| 73 | 11.87 | O 40% | 1.06 | 1.28 | 0.67 | 1.00 |
| 74 | 11.94 | O 55% | 1.28 | 1.57 | 0.91 | 1.25 |
| 75 | 11.97 | Li 45% | 1.24 | 1.48 | 0.96 | 1.23 |
| 76 | 12.07 | O 46% | 1.19 | 1.65 | 0.88 | 1.24 |
| 77 | 12.17 | Li 50% | 0.94 | 1.52 | 0.70 | 1.05 |
| 78 | 12.26 | O 57% | 1.39 | 1.75 | 0.90 | 1.34 |
| 79 | 12.30 | O 49% | 1.18 | 1.50 | 0.83 | 1.17 |
| 80 | 12.32 | O 45% | 1.25 | 1.40 | 0.81 | 1.15 |
| 81 | 12.33 | O 57% | 1.07 | 1.59 | 0.76 | 1.14 |
| 82 | 12.43 | O 42% | 1.10 | 1.22 | 1.02 | 1.11 |
| 83 | 12.47 | O 56% | 1.37 | 1.48 | 0.75 | 1.20 |
| 84 | 12.50 | Li 50% | 0.92 | 1.32 | 0.87 | 1.04 |
| 85 | 12.55 | O 38% | 1.17 | 1.55 | 0.50 | 1.07 |
| 86 | 12.58 | O 63% | 1.30 | 1.49 | 0.69 | 1.16 |
| 87 | 12.63 | Li 52% | 1.14 | 1.60 | 1.34 | 1.36 |
| 88 | 12.65 | O 47% | 1.42 | 1.62 | 0.71 | 1.25 |
| 89 | 12.83 | O 54% | 1.47 | 1.73 | 0.72 | 1.31 |
| 90 | 12.86 | O 56% | 1.42 | 1.74 | 0.69 | 1.28 |
| 91 | 12.94 | O 53% | 1.05 | 1.30 | 1.15 | 1.16 |
| 92 | 13.00 | O 63% | 1.02 | 1.30 | 0.74 | 1.02 |
| 93 | 13.07 | O 50% | 1.29 | 1.56 | 0.56 | 1.14 |
| 94 | 13.25 | Li 44% | 1.19 | 1.51 | 0.73 | 1.14 |
| 95 | 13.32 | O 55% | 1.10 | 1.55 | 1.22 | 1.29 |
| 96 | 13.37 | O 48% | 1.17 | 1.55 | 0.70 | 1.14 |
| 97 | 13.48 | Li 39% | 1.20 | 1.38 | 0.39 | 0.99 |
| 98 | 13.51 | O 51% | 0.70 | 1.03 | 0.58 | 0.77 |
| 99 | 13.68 | O 68% | 0.97 | 1.15 | 0.72 | 0.94 |
| 100 | 13.69 | Li 48% | 1.35 | 1.47 | 0.71 | 1.18 |
| 101 | 13.79 | O 50% | 0.79 | 1.00 | 0.61 | 0.80 |
| 102 | 13.83 | O 69% | 0.86 | 1.41 | 0.48 | 0.92 |
| 103 | 14.03 | O 59% | 0.92 | 1.35 | 0.54 | 0.94 |
| 104 | 14.07 | O 57% | 1.01 | 1.12 | 0.62 | 0.92 |
| 105 | 14.30 | Li 52% | 0.67 | 1.41 | 1.33 | 1.14 |
| 106 | 14.41 | Li 48% | 0.74 | 0.99 | 0.46 | 0.73 |
| 107 | 14.44 | Li 45% | 0.92 | 1.07 | 0.13 | 0.71 |
| 108 | 14.75 | Li 44% | 0.70 | 0.28 | −0.61 | 0.12 |
| 109 | 14.94 | Li 64% | 0.85 | 1.13 | 1.65 | 1.21 |
| 110 | 14.96 | Li 72% | 0.85 | 1.28 | 0.90 | 1.01 |
| 111 | 15.20 | Li 78% | 0.59 | 0.62 | 1.12 | 0.78 |
| 112 | 15.42 | Li 82% | 0.86 | 1.43 | 0.70 | 1.00 |
| 113 | 15.60 | Li 73% | 0.42 | 0.64 | 0.88 | 0.65 |
| 114 | 15.73 | Li 65% | 0.45 | 1.55 | 0.75 | 0.92 |
| 115 | 15.77 | Li 72% | 1.39 | 0.67 | 0.82 | 0.96 |
| 116 | 15.86 | Li 91% | 0.86 | 1.76 | 0.30 | 0.97 |
| 117 | 15.89 | Li 89% | 0.73 | 1.34 | 0.86 | 0.98 |
| 118 | 16.16 | Li 85% | 0.49 | 2.15 | 0.18 | 0.94 |
| 119 | 16.34 | Li 94% | 2.26 | 0.70 | 0.15 | 1.04 |
| 120 | 16.56 | Li 72% | 0.37 | 1.40 | 0.23 | 0.67 |
| 121 | 16.64 | Li 94% | 1.44 | 1.35 | 0.20 | 1.00 |
| 122 | 16.70 | Li 81% | 0.62 | 0.68 | 1.21 | 0.84 |
| 123 | 16.86 | Li 84% | 0.90 | 1.31 | 0.46 | 0.89 |
| 124 | 16.90 | Li 63% | 0.23 | 0.99 | 0.86 | 0.69 |
| 125 | 17.02 | Li 87% | 1.37 | 0.82 | 0.26 | 0.82 |
| 126 | 17.18 | Li 93% | 1.34 | 1.23 | 0.28 | 0.95 |
| 127 | 17.20 | Li 87% | 0.46 | 0.82 | 0.90 | 0.72 |
| 128 | 17.41 | Li 94% | 1.46 | 0.64 | 0.58 | 0.89 |
| 129 | 17.46 | Li 84% | 1.52 | 0.77 | 0.27 | 0.85 |
| 130 | 17.47 | Li 78% | 1.14 | 0.90 | 0.40 | 0.81 |
| 131 | 17.68 | Li 80% | 1.45 | 0.50 | 0.49 | 0.81 |
| 132 | 17.68 | Li 94% | 1.45 | 0.50 | 0.49 | 0.81 |
| 133 | 17.78 | Li 90% | 1.30 | 0.96 | 0.38 | 0.88 |
| 134 | 18.12 | Li 84% | 1.26 | 0.44 | 0.67 | 0.79 |
| 135 | 18.12 | Li 90% | 0.69 | 1.19 | 0.42 | 0.77 |
| 136 | 18.19 | Li 86% | 1.18 | 1.03 | 0.36 | 0.86 |
| 137 | 18.34 | Li 83% | 0.89 | 0.79 | 0.57 | 0.75 |
| 138 | 18.52 | Li 66% | 1.01 | 0.47 | 0.66 | 0.71 |
| 139 | 18.58 | Li 64% | 0.97 | 0.79 | 0.54 | 0.77 |
| 140 | 18.94 | Li 86% | 1.04 | 0.83 | 0.46 | 0.78 |
| 141 | 19.02 | Li 74% | 1.01 | 0.69 | 0.29 | 0.66 |
| 142 | 19.12 | Li 91% | 0.58 | 0.32 | 0.77 | 0.56 |
| 143 | 19.34 | Li 93% | 1.55 | 0.56 | 0.26 | 0.79 |
| 144 | 19.44 | Li 84% | 1.16 | 0.85 | 0.40 | 0.80 |
| 145 | 19.65 | Li 76% | 1.37 | 0.54 | 0.39 | 0.77 |
| 146 | 20.05 | Li 63% | 1.01 | 0.92 | −0.04 | 0.63 |
| 147 | 20.41 | Li 61% | 0.85 | 0.71 | 0.28 | 0.61 |
| 148 | 20.67 | Li 87% | 1.18 | 0.77 | 0.27 | 0.74 |
| 149 | 20.70 | Li 91% | 1.20 | 0.73 | 0.33 | 0.76 |
| 150 | 20.88 | Li 85% | 1.16 | 0.56 | 0.26 | 0.66 |
| 151 | 21.02 | Li 60% | 0.77 | 0.62 | 0.73 | 0.71 |
| 152 | 21.18 | Li 54% | 0.98 | 0.64 | 0.35 | 0.66 |
| 153 | 21.50 | Li 70% | 0.87 | 0.88 | 0.41 | 0.72 |
| 154 | 21.56 | Li 76% | 0.72 | 0.96 | 0.39 | 0.69 |
| 155 | 21.86 | Li 60% | 1.00 | 0.76 | 0.13 | 0.63 |
| 156 | 22.08 | Li 78% | 0.73 | 0.73 | 0.41 | 0.62 |
| 157 | 22.23 | Li 80% | 0.71 | 0.70 | 0.47 | 0.63 |
| 158 | 22.25 | H 75% | 0.94 | −0.13 | 0.97 | 0.59 |
| 159 | 22.61 | H 54% | 1.00 | 0.74 | 0.27 | 0.67 |
| 160 | 23.06 | H 55% | 0.70 | 0.62 | 0.82 | 0.72 |
| 161 | 23.50 | H 76% | 1.13 | 0.53 | 0.72 | 0.79 |
| 162 | 23.76 | H 59% | 1.01 | 0.64 | 0.56 | 0.74 |
| 163 | 46.46 | H 92% | 0.09 | −0.08 | −0.03 | 0.00 |
| 164 | 47.51 | H 93% | 0.13 | 0.08 | 0.15 | 0.12 |
| 165 | 48.15 | H 93% | 0.04 | 0.01 | 0.23 | 0.09 |
| 166 | 48.24 | H 93% | 0.15 | −0.03 | −0.12 | 0.00 |
| 167 | 48.88 | H 94% | −0.04 | 0.02 | 0.11 | 0.03 |
| 168 | 49.23 | H 94% | −0.07 | 0.18 | 0.19 | 0.10 |
| 169 | 102.45 | H 95% | 0.05 | 0.03 | 0.08 | 0.05 |
| 170 | 102.46 | H 95% | 0.05 | 0.03 | 0.09 | 0.06 |
| 171 | 103.31 | H 95% | 0.05 | 0.10 | 0.17 | 0.11 |
| 172 | 103.63 | H 96% | 0.05 | 0.11 | 0.16 | 0.11 |
| 173 | 103.74 | H 95% | 0.05 | 0.20 | −0.03 | 0.07 |
| 174 | 104.32 | H 92% | 0.06 | 0.04 | 0.06 | 0.05 |
| 175 | 104.37 | H 94% | 0.11 | 0.07 | 0.10 | 0.09 |
| 176 | 104.55 | H 93% | 0.08 | 0.07 | 0.11 | 0.09 |
| 177 | 105.31 | H 92% | 0.04 | 0.12 | 0.12 | 0.09 |
| 178 | 105.54 | H 92% | 0.05 | 0.18 | 0.05 | 0.09 |
| 179 | 105.82 | H 92% | 0.01 | 0.11 | 0.20 | 0.11 |
| 180 | 106.44 | H 92% | 0.14 | 0.09 | 0.20 | 0.15 |

Over the whole mesh, with the branches numbered by frequency at each wave vector:

| Branch | Range (THz) | Mean γ | Its standard deviation | Heat capacity at 300 K (k) | Mostly |
| --- | --- | --- | --- | --- | --- |
| 1 | 1.85i to 2.54 | −4.69 | 10.00 | 0.704 | H 53% |
| 2 | 0.77 to 3.91 | 0.59 | 0.72 | 0.981 | Li 36% |
| 3 | 1.09 to 4.68 | 0.69 | 1.24 | 0.974 | Li 37% |
| 4 | 2.09 to 5.29 | 0.93 | 0.61 | 0.967 | Li 39% |
| 5 | 2.30 to 5.38 | 1.06 | 0.28 | 0.962 | Li 38% |
| 6 | 2.51 to 5.58 | 1.12 | 0.24 | 0.956 | Li 39% |
| 7 | 3.93 to 5.76 | 1.14 | 0.22 | 0.950 | Li 39% |
| 8 | 4.06 to 5.85 | 1.19 | 0.24 | 0.945 | Li 39% |
| 9 | 4.36 to 5.99 | 1.15 | 0.26 | 0.940 | Li 40% |
| 10 | 4.81 to 6.17 | 1.18 | 0.25 | 0.936 | Li 41% |
| 11 | 5.10 to 6.31 | 1.20 | 0.29 | 0.931 | Li 41% |
| 12 | 5.21 to 6.48 | 1.28 | 0.26 | 0.927 | Li 41% |
| 13 | 5.45 to 6.59 | 1.34 | 0.26 | 0.924 | Li 43% |
| 14 | 5.56 to 6.73 | 1.39 | 0.28 | 0.920 | Li 45% |
| 15 | 5.85 to 6.84 | 1.54 | 0.44 | 0.916 | Li 50% |
| 16 | 6.01 to 6.93 | 1.56 | 0.39 | 0.913 | Li 51% |
| 17 | 6.14 to 7.06 | 1.56 | 0.32 | 0.910 | Li 52% |
| 18 | 6.29 to 7.16 | 1.57 | 0.32 | 0.907 | Li 53% |
| 19 | 6.39 to 7.29 | 1.55 | 0.36 | 0.903 | Li 52% |
| 20 | 6.59 to 7.45 | 1.47 | 0.31 | 0.900 | Li 49% |
| 21 | 6.70 to 7.53 | 1.49 | 0.32 | 0.897 | Li 49% |
| 22 | 6.83 to 7.61 | 1.45 | 0.32 | 0.895 | Li 48% |
| 23 | 6.94 to 7.76 | 1.43 | 0.25 | 0.892 | Li 48% |
| 24 | 7.10 to 7.95 | 1.42 | 0.24 | 0.888 | Li 47% |
| 25 | 7.13 to 8.03 | 1.42 | 0.26 | 0.886 | Li 47% |
| 26 | 7.24 to 8.12 | 1.40 | 0.23 | 0.882 | Li 48% |
| 27 | 7.38 to 8.18 | 1.42 | 0.28 | 0.879 | Li 50% |
| 28 | 7.49 to 8.27 | 1.40 | 0.25 | 0.876 | Li 51% |
| 29 | 7.53 to 8.35 | 1.36 | 0.27 | 0.874 | Li 49% |
| 30 | 7.73 to 8.44 | 1.41 | 0.25 | 0.870 | Li 49% |
| 31 | 7.82 to 8.52 | 1.34 | 0.23 | 0.867 | Li 46% |
| 32 | 7.96 to 8.64 | 1.36 | 0.22 | 0.864 | Li 48% |
| 33 | 8.15 to 8.77 | 1.35 | 0.25 | 0.861 | Li 47% |
| 34 | 8.25 to 8.85 | 1.36 | 0.21 | 0.858 | Li 50% |
| 35 | 8.38 to 8.89 | 1.35 | 0.21 | 0.854 | Li 53% |
| 36 | 8.52 to 8.99 | 1.33 | 0.22 | 0.851 | Li 54% |
| 37 | 8.57 to 9.11 | 1.30 | 0.22 | 0.848 | Li 49% |
| 38 | 8.61 to 9.18 | 1.31 | 0.18 | 0.845 | Li 46% |
| 39 | 8.77 to 9.24 | 1.29 | 0.15 | 0.842 | Li 46% |
| 40 | 8.88 to 9.34 | 1.30 | 0.14 | 0.839 | Li 45% |
| 41 | 8.97 to 9.52 | 1.30 | 0.15 | 0.836 | Li 47% |
| 42 | 9.02 to 9.58 | 1.31 | 0.15 | 0.833 | Li 48% |
| 43 | 9.09 to 9.76 | 1.31 | 0.16 | 0.830 | Li 48% |
| 44 | 9.18 to 9.88 | 1.33 | 0.14 | 0.827 | Li 49% |
| 45 | 9.24 to 9.96 | 1.33 | 0.13 | 0.824 | Li 50% |
| 46 | 9.33 to 10.09 | 1.30 | 0.13 | 0.820 | Li 51% |
| 47 | 9.37 to 10.19 | 1.29 | 0.12 | 0.817 | Li 50% |
| 48 | 9.48 to 10.29 | 1.28 | 0.10 | 0.814 | Li 48% |
| 49 | 9.56 to 10.41 | 1.27 | 0.10 | 0.811 | Li 47% |
| 50 | 9.61 to 10.51 | 1.30 | 0.09 | 0.807 | Li 48% |
| 51 | 9.81 to 10.58 | 1.28 | 0.11 | 0.804 | Li 45% |
| 52 | 9.92 to 10.69 | 1.27 | 0.10 | 0.802 | Li 46% |
| 53 | 10.06 to 10.81 | 1.28 | 0.09 | 0.799 | Li 45% |
| 54 | 10.13 to 10.89 | 1.28 | 0.10 | 0.796 | Li 48% |
| 55 | 10.20 to 10.96 | 1.28 | 0.11 | 0.793 | Li 46% |
| 56 | 10.24 to 11.07 | 1.29 | 0.10 | 0.790 | Li 44% |
| 57 | 10.32 to 11.15 | 1.27 | 0.07 | 0.786 | Li 44% |
| 58 | 10.44 to 11.28 | 1.26 | 0.08 | 0.783 | Li 43% |
| 59 | 10.56 to 11.39 | 1.26 | 0.10 | 0.780 | Li 43% |
| 60 | 10.71 to 11.43 | 1.25 | 0.12 | 0.777 | Li 42% |
| 61 | 10.80 to 11.54 | 1.26 | 0.11 | 0.774 | Li 44% |
| 62 | 10.94 to 11.62 | 1.28 | 0.10 | 0.771 | Li 43% |
| 63 | 11.02 to 11.73 | 1.26 | 0.11 | 0.768 | Li 42% |
| 64 | 11.08 to 11.75 | 1.28 | 0.09 | 0.765 | Li 42% |
| 65 | 11.13 to 11.82 | 1.27 | 0.10 | 0.762 | Li 41% |
| 66 | 11.28 to 11.86 | 1.29 | 0.09 | 0.759 | Li 41% |
| 67 | 11.33 to 11.96 | 1.26 | 0.10 | 0.756 | Li 41% |
| 68 | 11.44 to 12.00 | 1.25 | 0.11 | 0.753 | Li 40% |
| 69 | 11.56 to 12.12 | 1.25 | 0.12 | 0.750 | O 40% |
| 70 | 11.67 to 12.19 | 1.30 | 0.10 | 0.747 | O 42% |
| 71 | 11.75 to 12.22 | 1.29 | 0.09 | 0.744 | Li 42% |
| 72 | 11.81 to 12.35 | 1.30 | 0.07 | 0.742 | Li 43% |
| 73 | 11.87 to 12.38 | 1.29 | 0.08 | 0.739 | Li 42% |
| 74 | 11.92 to 12.46 | 1.26 | 0.09 | 0.737 | Li 42% |
| 75 | 12.00 to 12.50 | 1.28 | 0.07 | 0.734 | Li 43% |
| 76 | 12.08 to 12.58 | 1.26 | 0.07 | 0.732 | Li 43% |
| 77 | 12.12 to 12.65 | 1.25 | 0.08 | 0.729 | Li 43% |
| 78 | 12.20 to 12.70 | 1.26 | 0.08 | 0.727 | Li 44% |
| 79 | 12.23 to 12.75 | 1.26 | 0.09 | 0.725 | Li 45% |
| 80 | 12.31 to 12.81 | 1.26 | 0.07 | 0.723 | Li 45% |
| 81 | 12.36 to 12.90 | 1.24 | 0.08 | 0.720 | Li 46% |
| 82 | 12.44 to 12.94 | 1.24 | 0.07 | 0.718 | Li 46% |
| 83 | 12.49 to 13.01 | 1.23 | 0.08 | 0.715 | Li 46% |
| 84 | 12.54 to 13.06 | 1.21 | 0.10 | 0.713 | Li 47% |
| 85 | 12.58 to 13.11 | 1.22 | 0.09 | 0.711 | Li 46% |
| 86 | 12.63 to 13.17 | 1.20 | 0.08 | 0.708 | Li 48% |
| 87 | 12.70 to 13.24 | 1.19 | 0.07 | 0.705 | Li 48% |
| 88 | 12.73 to 13.33 | 1.19 | 0.08 | 0.702 | Li 50% |
| 89 | 12.84 to 13.39 | 1.17 | 0.08 | 0.700 | Li 49% |
| 90 | 12.90 to 13.47 | 1.15 | 0.07 | 0.697 | Li 50% |
| 91 | 13.00 to 13.52 | 1.13 | 0.07 | 0.694 | Li 50% |
| 92 | 13.04 to 13.55 | 1.12 | 0.07 | 0.692 | Li 50% |
| 93 | 13.11 to 13.65 | 1.10 | 0.08 | 0.689 | Li 49% |
| 94 | 13.22 to 13.79 | 1.10 | 0.07 | 0.686 | Li 52% |
| 95 | 13.31 to 13.81 | 1.08 | 0.08 | 0.683 | Li 51% |
| 96 | 13.44 to 13.87 | 1.07 | 0.09 | 0.680 | Li 52% |
| 97 | 13.49 to 13.94 | 1.06 | 0.09 | 0.678 | Li 53% |
| 98 | 13.59 to 14.01 | 1.06 | 0.09 | 0.675 | Li 54% |
| 99 | 13.65 to 14.10 | 1.03 | 0.10 | 0.672 | Li 54% |
| 100 | 13.75 to 14.17 | 1.02 | 0.10 | 0.669 | Li 54% |
| 101 | 13.82 to 14.23 | 0.98 | 0.12 | 0.666 | Li 56% |
| 102 | 13.92 to 14.30 | 1.01 | 0.08 | 0.663 | Li 61% |
| 103 | 14.06 to 14.38 | 1.00 | 0.10 | 0.660 | Li 59% |
| 104 | 14.13 to 14.52 | 1.02 | 0.10 | 0.656 | Li 62% |
| 105 | 14.24 to 14.69 | 0.98 | 0.10 | 0.653 | Li 60% |
| 106 | 14.33 to 14.74 | 0.97 | 0.11 | 0.649 | Li 65% |
| 107 | 14.49 to 14.84 | 0.96 | 0.13 | 0.645 | Li 67% |
| 108 | 14.58 to 15.00 | 0.91 | 0.15 | 0.640 | Li 66% |
| 109 | 14.67 to 15.16 | 0.94 | 0.15 | 0.636 | Li 71% |
| 110 | 14.76 to 15.24 | 0.94 | 0.10 | 0.632 | Li 73% |
| 111 | 14.83 to 15.44 | 0.93 | 0.11 | 0.627 | Li 75% |
| 112 | 14.86 to 15.56 | 0.90 | 0.12 | 0.622 | Li 73% |
| 113 | 15.00 to 15.74 | 0.89 | 0.11 | 0.616 | Li 78% |
| 114 | 15.05 to 15.86 | 0.91 | 0.09 | 0.612 | Li 78% |
| 115 | 15.13 to 15.91 | 0.94 | 0.07 | 0.608 | Li 81% |
| 116 | 15.21 to 16.13 | 0.94 | 0.06 | 0.604 | Li 82% |
| 117 | 15.32 to 16.20 | 0.91 | 0.07 | 0.600 | Li 82% |
| 118 | 15.47 to 16.33 | 0.91 | 0.08 | 0.595 | Li 84% |
| 119 | 15.57 to 16.49 | 0.89 | 0.06 | 0.590 | Li 84% |
| 120 | 15.78 to 16.65 | 0.87 | 0.05 | 0.586 | Li 81% |
| 121 | 15.90 to 16.69 | 0.88 | 0.06 | 0.582 | Li 83% |
| 122 | 16.12 to 16.86 | 0.88 | 0.05 | 0.577 | Li 81% |
| 123 | 16.25 to 16.92 | 0.86 | 0.06 | 0.573 | Li 81% |
| 124 | 16.37 to 17.06 | 0.83 | 0.07 | 0.568 | Li 82% |
| 125 | 16.55 to 17.16 | 0.79 | 0.06 | 0.564 | Li 82% |
| 126 | 16.65 to 17.36 | 0.81 | 0.06 | 0.560 | Li 81% |
| 127 | 16.83 to 17.43 | 0.79 | 0.06 | 0.555 | Li 79% |
| 128 | 16.94 to 17.50 | 0.81 | 0.07 | 0.551 | Li 82% |
| 129 | 17.11 to 17.58 | 0.81 | 0.06 | 0.548 | Li 84% |
| 130 | 17.23 to 17.68 | 0.79 | 0.06 | 0.543 | Li 84% |
| 131 | 17.28 to 17.81 | 0.76 | 0.06 | 0.539 | Li 85% |
| 132 | 17.48 to 17.84 | 0.77 | 0.07 | 0.535 | Li 86% |
| 133 | 17.60 to 18.09 | 0.75 | 0.07 | 0.530 | Li 85% |
| 134 | 17.64 to 18.16 | 0.75 | 0.08 | 0.525 | Li 82% |
| 135 | 17.78 to 18.22 | 0.72 | 0.06 | 0.521 | Li 83% |
| 136 | 18.00 to 18.47 | 0.73 | 0.07 | 0.515 | Li 84% |
| 137 | 18.11 to 18.67 | 0.71 | 0.07 | 0.510 | Li 80% |
| 138 | 18.26 to 18.82 | 0.71 | 0.05 | 0.505 | Li 77% |
| 139 | 18.41 to 18.93 | 0.70 | 0.04 | 0.500 | Li 77% |
| 140 | 18.55 to 19.06 | 0.72 | 0.04 | 0.495 | Li 78% |
| 141 | 18.71 to 19.23 | 0.70 | 0.05 | 0.490 | Li 77% |
| 142 | 18.81 to 19.42 | 0.69 | 0.05 | 0.485 | Li 76% |
| 143 | 18.97 to 19.64 | 0.71 | 0.04 | 0.479 | Li 79% |
| 144 | 19.12 to 19.99 | 0.70 | 0.04 | 0.471 | Li 77% |
| 145 | 19.25 to 20.23 | 0.69 | 0.04 | 0.466 | Li 70% |
| 146 | 19.35 to 20.45 | 0.67 | 0.03 | 0.459 | Li 73% |
| 147 | 19.46 to 20.68 | 0.67 | 0.04 | 0.454 | Li 70% |
| 148 | 19.55 to 20.72 | 0.66 | 0.04 | 0.449 | Li 70% |
| 149 | 19.71 to 21.05 | 0.66 | 0.04 | 0.442 | Li 67% |
| 150 | 19.78 to 21.18 | 0.67 | 0.03 | 0.437 | Li 69% |
| 151 | 19.96 to 21.33 | 0.67 | 0.05 | 0.432 | Li 70% |
| 152 | 20.08 to 21.49 | 0.67 | 0.03 | 0.428 | Li 71% |
| 153 | 20.18 to 21.56 | 0.67 | 0.03 | 0.424 | Li 72% |
| 154 | 20.29 to 21.74 | 0.67 | 0.04 | 0.420 | Li 71% |
| 155 | 20.54 to 21.98 | 0.66 | 0.04 | 0.415 | Li 67% |
| 156 | 20.84 to 22.05 | 0.61 | 0.05 | 0.409 | Li 62% |
| 157 | 21.00 to 22.24 | 0.61 | 0.06 | 0.403 | Li 61% |
| 158 | 21.33 to 22.32 | 0.64 | 0.06 | 0.395 | Li 45% |
| 159 | 21.51 to 22.59 | 0.64 | 0.06 | 0.384 | H 62% |
| 160 | 22.21 to 23.01 | 0.63 | 0.05 | 0.374 | H 70% |
| 161 | 22.63 to 23.65 | 0.71 | 0.13 | 0.352 | H 71% |
| 162 | 23.69 to 24.35 | 0.82 | 0.11 | 0.328 | H 77% |
| 163 | 46.32 to 46.51 | 0.00 | 0.00 | 0.033 | H 92% |
| 164 | 47.44 to 47.73 | 0.09 | 0.03 | 0.029 | H 93% |
| 165 | 47.84 to 48.20 | 0.04 | 0.03 | 0.027 | H 93% |
| 166 | 48.19 to 48.43 | 0.05 | 0.02 | 0.026 | H 93% |
| 167 | 48.63 to 48.91 | 0.02 | 0.01 | 0.025 | H 94% |
| 168 | 49.00 to 49.25 | 0.10 | 0.01 | 0.024 | H 93% |
| 169 | 102.44 to 102.47 | 0.06 | 0.00 | 0.000 | H 95% |
| 170 | 102.46 to 102.50 | 0.06 | 0.00 | 0.000 | H 95% |
| 171 | 103.31 to 103.34 | 0.10 | 0.00 | 0.000 | H 95% |
| 172 | 103.61 to 103.64 | 0.10 | 0.00 | 0.000 | H 96% |
| 173 | 103.73 to 103.76 | 0.07 | 0.00 | 0.000 | H 95% |
| 174 | 104.27 to 104.34 | 0.07 | 0.00 | 0.000 | H 93% |
| 175 | 104.35 to 104.48 | 0.08 | 0.01 | 0.000 | H 93% |
| 176 | 104.48 to 104.56 | 0.09 | 0.01 | 0.000 | H 93% |
| 177 | 105.31 to 105.41 | 0.09 | 0.00 | 0.000 | H 92% |
| 178 | 105.46 to 105.56 | 0.09 | 0.00 | 0.000 | H 92% |
| 179 | 105.80 to 105.84 | 0.11 | 0.00 | 0.000 | H 92% |
| 180 | 106.43 to 106.45 | 0.14 | 0.00 | 0.000 | H 92% |

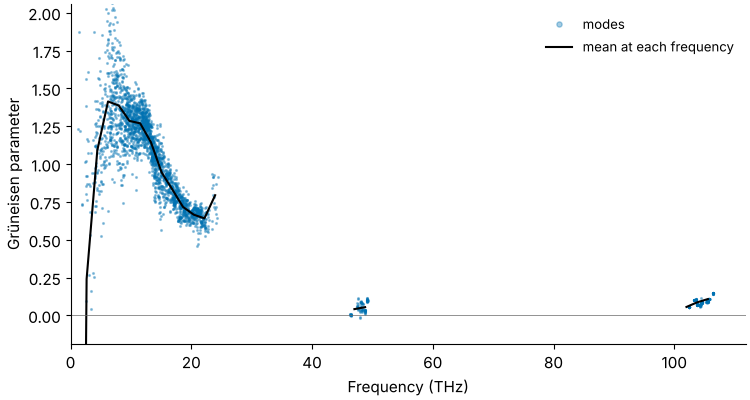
The volume Grüneisen parameters of 2,500 modes of S27 picked at random from the mesh, of which 22 lie outside the plot. A positive one softens as the crystal swells. Modes with a negative one hold 0.8% of the heat capacity at 300 K.

#### Expansion to first order

Warming at a fixed cell builds up a thermal pressure, positive in compression, whose slope with temperature is Σ c·γᵢ/V over the modes, where c is a mode's heat capacity. Letting the cell yield turns that into α = S·Σ c·γ/V. At 300 K, Cv = 1.8954 k per atom and V = 7.748 Å³ per atom, so Cv/V = 3.3776 MPa/K.

| Direction | γ, weighted by heat capacity | Thermal pressure's slope (MPa/K) | α (10⁻⁶/K) |
| --- | --- | --- | --- |
| xx | 1.273 | 4.301 | 23.02 |
| yy | 1.336 | 4.512 | 23.95 |
| zz | 0.644 | 2.176 | 12.74 |
| yz | 0.050 | 0.169 | 5.08 |
| xz | 0.006 | 0.020 | 1.23 |
| xy | −0.096 | −0.323 | −6.46 |

The first three add up to a volume coefficient of 59.7×10⁻⁶/K, and the shears are engineering strains. The tensor's principal values are 12.0, 20.8, 26.9×10⁻⁶/K. Zero-point motion alone swells the static cell by 2.65% in volume. The heat capacity at constant pressure adds T·V·α·C·α, which is 0.0400 k per atom at 300 K.

| T (K) | γ = αBV/Cv | α along a (10⁻⁶/K) | along b | along c | α volume | Volume over the static one (%) | Cp (J/(K mol of atoms)) |
| --- | --- | --- | --- | --- | --- | --- | --- |
| 30 | −4.191 | −0.38 | 0.00 | −4.00 | −2.63 | 2.642 | 0.166 |
| 40 | −1.743 | −0.10 | 0.22 | −4.43 | −2.34 | 2.639 | 0.355 |
| 50 | −0.528 | 0.41 | 0.68 | −4.47 | −1.31 | 2.637 | 0.654 |
| 75 | 0.572 | 2.59 | 2.74 | −3.27 | 4.14 | 2.640 | 1.907 |
| 100 | 0.866 | 5.55 | 5.56 | −1.00 | 12.13 | 2.660 | 3.693 |
| 125 | 0.963 | 8.73 | 8.58 | 1.55 | 20.83 | 2.701 | 5.713 |
| 150 | 0.997 | 11.75 | 11.45 | 3.96 | 29.12 | 2.764 | 7.729 |
| 200 | 1.010 | 16.79 | 16.18 | 7.93 | 42.85 | 2.946 | 11.289 |
| 250 | 1.005 | 20.43 | 19.57 | 10.75 | 52.74 | 3.186 | 14.038 |
| 300 | 0.997 | 23.02 | 21.95 | 12.74 | 59.70 | 3.468 | 16.092 |
| 350 | 0.990 | 24.86 | 23.63 | 14.15 | 64.65 | 3.780 | 17.636 |
| 400 | 0.984 | 26.19 | 24.85 | 15.17 | 68.24 | 4.112 | 18.822 |
| 450 | 0.979 | 27.19 | 25.75 | 15.93 | 70.90 | 4.460 | 19.757 |
| 500 | 0.974 | 27.94 | 26.43 | 16.51 | 72.91 | 4.820 | 20.514 |
| 600 | 0.966 | 28.98 | 27.37 | 17.31 | 75.70 | 5.564 | 21.676 |
| 700 | 0.959 | 29.64 | 27.97 | 17.83 | 77.48 | 6.331 | 22.550 |
| 800 | 0.952 | 30.09 | 28.38 | 18.18 | 78.69 | 7.112 | 23.257 |

Under 30 K the mesh is too coarse for the few modes that count. By 900 K the strain from warming has passed 1.7% in the mean or 3% in one direction, and a theory of first order gives no value.

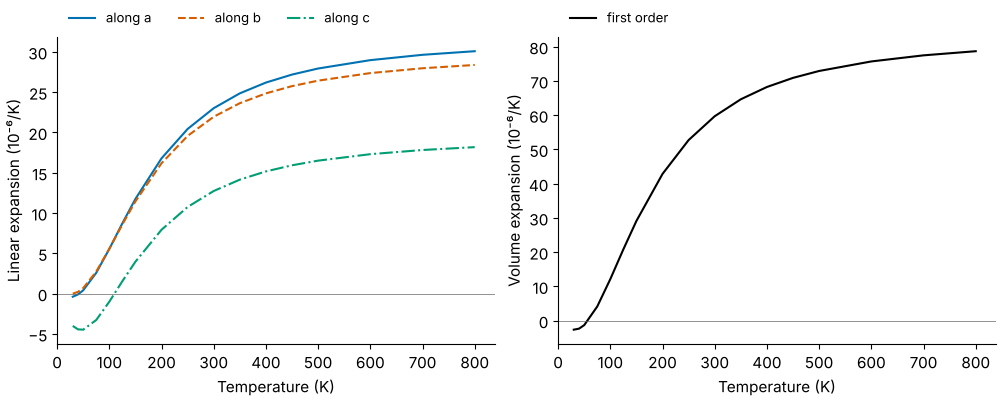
The coefficients of thermal expansion of S27, along the conventional cell's axes to first order (left) and of its volume (right). The first-order curves end before the strain from warming passes 1.7% in the mean or 3% in one direction.

#### The quasi-harmonic approximation over volume

At each of these volumes the cell's shape and the atoms were relaxed in the static potential, and the phonons were calculated again. Energies are in meV per atom, the static one being measured from the static minimum.

| Change (%) | Volume (Å³/atom) | Static energy | Static pressure (GPa) | Lowest mode (THz) | Mean (THz) | Phonons' free energy at 0 K | 300 K | 600 K | 900 K | In the fit |
| --- | --- | --- | --- | --- | --- | --- | --- | --- | --- | --- |
| −3.5 | 7.477 | 1.80 | 2.212 | 2.36i | 20.574 | 127.66 | 114.63 | 58.37 | −30.37 | no |
| −2.0 | 7.593 | 0.57 | 1.205 | 2.14i | 20.386 | 126.48 | 113.01 | 55.71 | −34.22 | no |
| −1.0 | 7.670 | 0.14 | 0.582 | 1.99i | 20.265 | 125.73 | 111.99 | 54.04 | −36.62 | no |
| 0.0 | 7.748 | 0.00 | −0.001 | 1.81i | 20.147 | 125.00 | 111.01 | 52.45 | −38.89 | no |
| 1.0 | 7.825 | 0.13 | −0.546 | 1.57i | 20.034 | 124.29 | 110.02 | 50.81 | −41.25 | no |
| 2.0 | 7.903 | 0.52 | −1.055 | 1.44i | 19.924 | 123.60 | 109.05 | 49.20 | −43.58 | no |
| 3.5 | 8.019 | 1.54 | −1.748 | 1.12i | 19.767 | 122.63 | 107.65 | 46.83 | −47.01 | no |
| 5.0 | 8.135 | 3.04 | −2.357 | 0.56i | 19.621 | 121.72 | 106.26 | 44.44 | −50.51 | no |
| 7.0 | 8.290 | 5.65 | −3.020 | 0.51i | 19.447 | 120.64 | 104.67 | 41.78 | −54.32 | no |
| 9.5 | 8.484 | 9.61 | −3.362 | 1.65i | 19.318 | 119.85 | 103.54 | 40.07 | −56.60 | no |

Modes that are imaginary or under 0.1 THz are left out of the sums, and take their entropy with them. So the fit uses the longest run of volumes round the static one in which a real lowest mode keeps a third of its frequency, the share that is left out changes by under 0.05%, the cell relaxed, and the results lie on smooth curves.

Fewer than five volumes remain, or the least free energy lies outside them even at 0 K, so this route gives no value.

#### Error bars

The first-order calculation was repeated with a supercell of 1740 atoms, a mesh of 8×6×2 and strains of ±1.0%. Its lowest mode is 1.88i THz. At 300 K the two runs give the following.

| Run | α along a (10⁻⁶/K) | along b | along c | α volume | γ = αBV/Cv | Static B (GPa) | Cp (J/(K mol of atoms)) | Entropy (J/(K mol of atoms)) |
| --- | --- | --- | --- | --- | --- | --- | --- | --- |
| Main | 23.02 | 21.95 | 12.74 | 59.70 | 1.00 | 56.42 | 16.09 | 11.96 |
| Repeated | 22.11 | 20.40 | 14.49 | 60.44 | 1.01 | 56.39 | 16.10 | 11.98 |

| Value | Source | Arithmetic | Change |
| --- | --- | --- | --- |
| Volume expansion, first order (10⁻⁶/K) | supercell, mesh and strain | 60.44 − 59.70 | 0.74 |
| Grüneisen parameter, αBV/Cv | supercell, mesh and strain | 1.01 − 1.00 | 0.01 |
| Cp (J/(K mol of atoms)) | supercell, mesh and strain | 16.10 − 16.09 | 0.01 |
| Cp (J/(K mol of atoms)) | the expansion's bar | 2 × 0.74/59.70 × 0.33, which is Cp − Cv | 0.01 |
| Vibrational entropy (J/(K mol of atoms)) | supercell, mesh and strain | 11.98 − 11.96 | 0.02 |
| Static bulk modulus (GPa) | supercell, mesh and strain | 56.39 − 56.42 | −0.03 |

A value's bar is the root of the sum of the squares of its changes, and at least one in the last place that is printed.

### The polymorph's values

| At 300 K | Value | Error bar | The bar covers |
| --- | --- | --- | --- |
| Volume expansion, first order (10⁻⁶/K) | 59.7 | ±0.7 | supercell, mesh and strain |
| Grüneisen parameter, αBV/Cv | 1.00 | ±0.01 | supercell, mesh and strain |
| Cp (J/(K mol of atoms)) | 16.09 | ±0.01 | supercell, mesh and strain; the expansion's bar |
| Vibrational entropy (J/(K mol of atoms)) | 11.96 | ±0.02 | supercell, mesh and strain |
| Static bulk modulus (GPa) | 56.4 | ±0.1 | supercell, mesh and strain |
| Cp (J/(g K)) | 1.945 | ±0.002 | supercell, mesh and strain; the expansion's bar |
| Debye temperature of the hot limit, from the mean square frequency (K) | 1933 | not calculated | nothing |

The linear expansion of S27 at 300 K, to first order and in 10⁻⁶/K, is:

| Run | Along a | Along b | Along c | Least principal value | Middle | Greatest |
| --- | --- | --- | --- | --- | --- | --- |
| Main | 23.0 | 22.0 | 12.7 | 12.0 | 20.8 | 26.9 |
| Repeated with other settings | 22.1 | 20.4 | 14.5 | 13.5 | 18.3 | 28.6 |

As a test, six supercells were drawn from the harmonic phonons' own distribution of displacements, with zero-point motion. This is the rms force that the harmonic constants miss in them, as a share of the whole, at the first of 100, 300 and 600 K where it passes 40%. The test's supercell is smaller than the phonons', and has harmonic constants of its own. A large share need not shift an element's mean frequency much.

| T (K) | All atoms of S27 | H | Li | N | O |
| --- | --- | --- | --- | --- | --- |
| 100 | 63% | 69% | 25% | 65% | 26% |

No bar covers anharmonicity beyond the quasi-harmonic level or the functional's error. For S27 the route over volume gave too little to compare with, so the expansion's bar lacks the two theories' difference, which may be its largest part. With the force constants interpolated between the supercell's own wave vectors, S27 has imaginary modes down to 1.89i THz, which are left out of any sum that meets them. At q = (−1/2, 0, 0) in the conventional cell's reciprocal axes, interpolation gives 1.89i THz, and a supercell that holds that wave vector gives 1.76i THz. So the structure may distort when cold, and values that hang on the lowest modes are unsure. In S27 63% of the rms force at 100 K isn't harmonic, so its values at that temperature and above are rough. No separate long-range electric term is added to the phonons, so the splitting of longitudinal from transverse optical modes is missing at Γ and rough near it. Values above room temperature assume that the phase survives.

## Powder patterns and thermal motion of polymorph S27

DFT here is VASP in r²SCAN+rVV10.

The phonons here are calculated in the learned interatomic potential that was used for the structure search.

A powder pattern is how a laboratory would recognise the phase. The lines' places follow from the cell by Bragg's law, λ = 2d sin θ, and their strengths from the structure factor F = Σ f·exp(−2π² g·U·g)·exp(2πi g·r), summed over the atoms. Here g is the reciprocal vector of length 1/d, r an atom's place, U its tensor of mean square displacements, and f its scattering strength. For X-rays f starts at the atomic number and falls with sin θ/λ, and for neutrons it's a fixed length, which doesn't grow with the atomic number. Both come from standard tables for neutral, natural atoms. The wavelength is set to λ = 1.5406 Å (copper Kα₁) throughout.

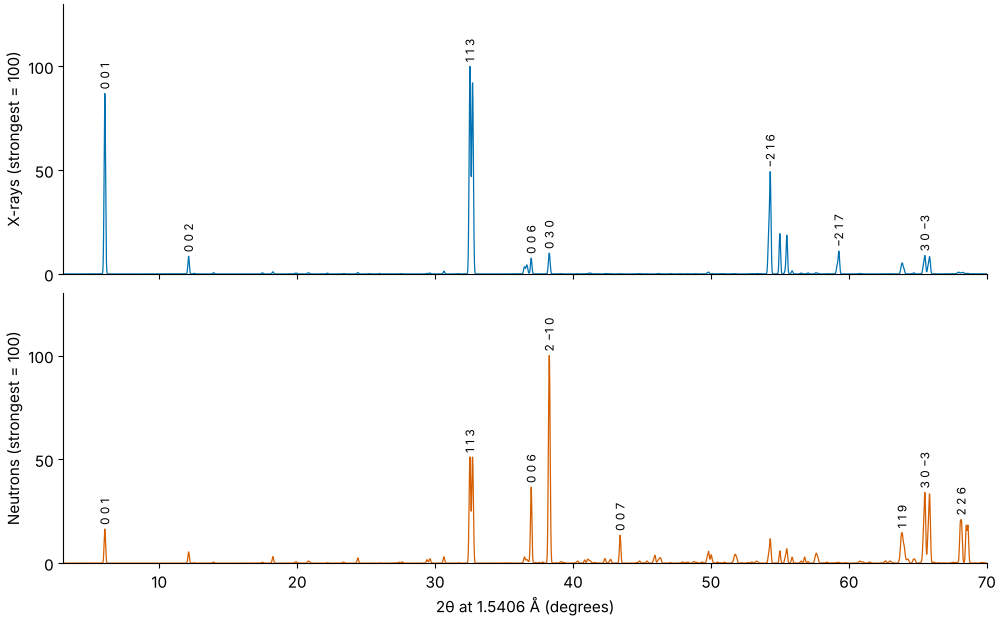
The calculated powder pattern of S27, for X-rays (top) and neutrons (bottom). Lines are given a full width of 0.12°, and some strong peaks are labelled, in the conventional cell of S27, by the reflection that adds the most at their top.

### Polymorph S27

DFT's static cell, in P1, has a = 4.636, b = 7.326 and c = 14.447 Å, with α = 90.0°, β = 90.0° and γ = 108.0°. The thermal strain comes from the learned potential's phonons in twelve strained cells. To first order it is the elastic compliance times Σ E·γ/V, where E is a mode's energy with its zero-point part, γ its Grüneisen tensor and V the volume. At 300 K that gives 1.28%, 1.23% and 0.91% along a, b and c. The cell then has a = 4.695, b = 7.416 and c = 14.578 Å, with α = 90.1°, β = 90.0° and γ = 108.0°, which is 3.5% larger in volume. The fractional coordinates are left as DFT's.

#### Thermal motion

An atom of mass m has U = Σ E·e·e*/(m·ω²), averaged over the mesh's wave vectors and summed over the branches, where E is a mode's energy with its zero-point part and e the atom's part of its eigenvector. These come from the learned potential's harmonic phonons, on a mesh of 12×8×4. A finite mesh misses a little of the longest waves' motion. At 300 K the distinct sites have the following, in Å², with B = 8π²U for the mean.

| Element and Wyckoff letter | x | y | z | Least U | Middle | Greatest | Mean U | B |
| --- | --- | --- | --- | --- | --- | --- | --- | --- |
| H a | 0.8592 | 0.8514 | 0.0586 | 0.0132 | 0.0412 | 0.0460 | 0.0335 | 2.64 |
| H a | 0.0183 | 0.8834 | 0.9162 | 0.0165 | 0.0435 | 0.3167 | 0.1256 | 9.91 |
| H a | 0.4928 | 0.2633 | 0.0642 | 0.0132 | 0.0330 | 0.0695 | 0.0386 | 3.05 |
| H a | 0.9864 | 0.1162 | 0.9132 | 0.0165 | 0.0434 | 0.3214 | 0.1271 | 10.03 |
| H a | 0.8865 | 0.5588 | 0.0609 | 0.0126 | 0.0352 | 0.0689 | 0.0389 | 3.07 |
| H a | 0.4895 | 0.6047 | 0.9420 | 0.0137 | 0.0576 | 0.3118 | 0.1277 | 10.08 |
| H a | 0.5083 | 0.7370 | 0.0640 | 0.0132 | 0.0331 | 0.0694 | 0.0386 | 3.05 |
| H a | 0.1129 | 0.7033 | 0.9489 | 0.0161 | 0.0497 | 0.2083 | 0.0914 | 7.22 |
| H a | 0.1435 | 0.1454 | 0.0580 | 0.0133 | 0.0412 | 0.0460 | 0.0335 | 2.64 |
| H a | 0.8946 | 0.2952 | 0.9496 | 0.0161 | 0.0497 | 0.2118 | 0.0925 | 7.31 |
| H a | 0.1159 | 0.4398 | 0.0615 | 0.0126 | 0.0352 | 0.0688 | 0.0389 | 3.07 |
| H a | 0.5171 | 0.3958 | 0.9411 | 0.0137 | 0.0576 | 0.3137 | 0.1283 | 10.13 |
| Li a | 0.5024 | 0.0014 | 0.8188 | 0.0107 | 0.0117 | 0.0255 | 0.0160 | 1.26 |
| Li a | 0.6595 | 0.3312 | 0.1883 | 0.0097 | 0.0100 | 0.0124 | 0.0107 | 0.84 |
| Li a | 0.5035 | 0.0004 | 0.9975 | 0.0124 | 0.0173 | 0.0239 | 0.0178 | 1.41 |
| Li a | 0.5018 | 0.0010 | 0.6595 | 0.0096 | 0.0103 | 0.0116 | 0.0105 | 0.83 |
| Li a | 0.5006 | 0.9995 | 0.1817 | 0.0089 | 0.0108 | 0.0115 | 0.0104 | 0.82 |
| Li a | 0.5002 | 0.9998 | 0.3434 | 0.0093 | 0.0102 | 0.0103 | 0.0099 | 0.79 |
| Li a | 0.6765 | 0.3360 | 0.6579 | 0.0089 | 0.0095 | 0.0107 | 0.0097 | 0.77 |
| Li a | 0.6787 | 0.3438 | 0.8126 | 0.0106 | 0.0118 | 0.0125 | 0.0116 | 0.92 |
| Li a | 0.6671 | 0.3343 | 0.5022 | 0.0091 | 0.0099 | 0.0109 | 0.0100 | 0.79 |
| Li a | 0.5023 | 0.0009 | 0.5024 | 0.0097 | 0.0103 | 0.0108 | 0.0103 | 0.81 |
| Li a | 0.8435 | 0.6848 | 0.8151 | 0.0099 | 0.0124 | 0.0236 | 0.0153 | 1.21 |
| Li a | 0.0004 | 0.9999 | 0.1891 | 0.0099 | 0.0109 | 0.0127 | 0.0112 | 0.88 |
| Li a | 0.0003 | 0.9997 | 0.3487 | 0.0086 | 0.0114 | 0.0120 | 0.0107 | 0.84 |
| Li a | 0.8256 | 0.6683 | 0.6582 | 0.0095 | 0.0103 | 0.0115 | 0.0104 | 0.82 |
| Li a | 0.8422 | 0.6645 | 0.1889 | 0.0095 | 0.0103 | 0.0121 | 0.0107 | 0.84 |
| Li a | 0.8323 | 0.6667 | 0.3455 | 0.0089 | 0.0104 | 0.0117 | 0.0103 | 0.82 |
| Li a | 0.0019 | 0.0016 | 0.6832 | 0.0079 | 0.0179 | 0.0216 | 0.0158 | 1.25 |
| Li a | 0.6668 | 0.3326 | 0.3455 | 0.0091 | 0.0104 | 0.0109 | 0.0102 | 0.80 |
| Li a | 0.0032 | 0.0018 | 0.5111 | 0.0080 | 0.0125 | 0.0133 | 0.0112 | 0.89 |
| Li a | 0.8353 | 0.6687 | 0.5022 | 0.0092 | 0.0101 | 0.0109 | 0.0100 | 0.79 |
| Li a | 0.1613 | 0.3182 | 0.8149 | 0.0099 | 0.0124 | 0.0236 | 0.0153 | 1.21 |
| Li a | 0.3411 | 0.6680 | 0.1883 | 0.0097 | 0.0100 | 0.0124 | 0.0107 | 0.84 |
| Li a | 0.3331 | 0.6669 | 0.3454 | 0.0091 | 0.0104 | 0.0109 | 0.0102 | 0.80 |
| Li a | 0.1775 | 0.3347 | 0.6581 | 0.0095 | 0.0103 | 0.0115 | 0.0104 | 0.82 |
| Li a | 0.1581 | 0.3345 | 0.1888 | 0.0095 | 0.0103 | 0.0122 | 0.0107 | 0.84 |
| Li a | 0.1673 | 0.3329 | 0.3455 | 0.0089 | 0.0104 | 0.0117 | 0.0103 | 0.82 |
| Li a | 0.3263 | 0.6665 | 0.6580 | 0.0090 | 0.0095 | 0.0107 | 0.0097 | 0.77 |
| Li a | 0.3261 | 0.6584 | 0.8128 | 0.0107 | 0.0117 | 0.0125 | 0.0116 | 0.92 |
| Li a | 0.3346 | 0.6678 | 0.5023 | 0.0091 | 0.0099 | 0.0109 | 0.0100 | 0.79 |
| Li a | 0.1669 | 0.3339 | 0.5021 | 0.0092 | 0.0101 | 0.0109 | 0.0100 | 0.79 |
| N a | 0.8149 | 0.1759 | 0.9090 | 0.0102 | 0.0117 | 0.0214 | 0.0144 | 1.14 |
| N a | 0.3262 | 0.1657 | 0.1010 | 0.0083 | 0.0090 | 0.0095 | 0.0090 | 0.71 |
| N a | 0.1904 | 0.8247 | 0.9097 | 0.0102 | 0.0117 | 0.0213 | 0.0144 | 1.14 |
| N a | 0.6759 | 0.8335 | 0.1011 | 0.0083 | 0.0090 | 0.0095 | 0.0089 | 0.71 |
| N a | 0.5027 | 0.5009 | 0.8969 | 0.0088 | 0.0108 | 0.0118 | 0.0105 | 0.83 |
| N a | 0.0004 | 0.4994 | 0.1064 | 0.0082 | 0.0084 | 0.0104 | 0.0090 | 0.71 |
| O a | 0.3349 | 0.1673 | 0.4210 | 0.0056 | 0.0058 | 0.0065 | 0.0059 | 0.47 |
| O a | 0.8363 | 0.1700 | 0.5796 | 0.0056 | 0.0058 | 0.0073 | 0.0062 | 0.49 |
| O a | 0.3600 | 0.1796 | 0.7365 | 0.0062 | 0.0066 | 0.0078 | 0.0069 | 0.54 |
| O a | 0.8305 | 0.1653 | 0.2624 | 0.0060 | 0.0061 | 0.0070 | 0.0063 | 0.50 |
| O a | 0.6664 | 0.8334 | 0.4209 | 0.0056 | 0.0057 | 0.0065 | 0.0059 | 0.47 |
| O a | 0.1670 | 0.8323 | 0.5796 | 0.0056 | 0.0058 | 0.0073 | 0.0062 | 0.49 |
| O a | 0.6439 | 0.8229 | 0.7366 | 0.0062 | 0.0066 | 0.0078 | 0.0069 | 0.54 |
| O a | 0.1703 | 0.8342 | 0.2623 | 0.0060 | 0.0061 | 0.0070 | 0.0063 | 0.50 |
| O a | 0.0005 | 0.5004 | 0.4199 | 0.0056 | 0.0057 | 0.0064 | 0.0059 | 0.47 |
| O a | 0.5013 | 0.5011 | 0.5766 | 0.0056 | 0.0057 | 0.0062 | 0.0058 | 0.46 |
| O a | 0.0020 | 0.5013 | 0.7359 | 0.0057 | 0.0068 | 0.0069 | 0.0065 | 0.51 |
| O a | 0.5001 | 0.4996 | 0.2633 | 0.0059 | 0.0062 | 0.0071 | 0.0064 | 0.50 |

| T (K) | Mean U of H | Mean U of Li | Mean U of N | Mean U of O |
| --- | --- | --- | --- | --- |
| 0 | 0.0282 | 0.0063 | 0.0044 | 0.0032 |
| 100 | 0.0387 | 0.0070 | 0.0055 | 0.0036 |
| 200 | 0.0564 | 0.0089 | 0.0080 | 0.0048 |
| 300 | 0.0762 | 0.0114 | 0.0110 | 0.0063 |
| 400 | 0.0970 | 0.0142 | 0.0142 | 0.0079 |
| 600 | 0.1400 | 0.0201 | 0.0207 | 0.0114 |
| 900 | 0.2057 | 0.0294 | 0.0307 | 0.0167 |

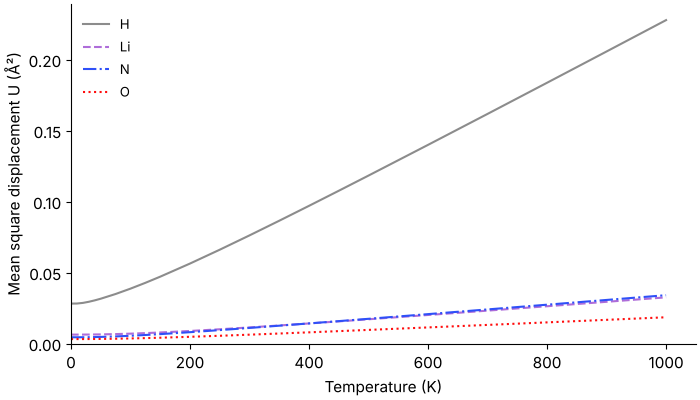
The harmonic mean square displacement along one direction in S27, averaged over directions and over each element's atoms. What remains at 0 K is zero-point motion.

#### The strongest X-ray line, worked through

For 0 0 1, d = 14.5782 Å, so 2θ = 6.06° and sin θ/λ = 0.0343 per Å. Each element's sum is over its atoms in the calculated cell of 60, and holds their phases and thermal factors.

| Element | f (electrons) | Sum, real part | Imaginary part |
| --- | --- | --- | --- |
| H | 0.98 | 10.982 | −0.095 |
| Li | 2.85 | −7.239 | 0.639 |
| N | 6.89 | 4.872 | 0.124 |
| O | 7.90 | −5.769 | 0.015 |

Adding f times each sum gives |F| = 22.1 electrons. The line's strength is |F|² times the number of equivalent reflections, 2, times the Lorentz and polarisation factor (1 + cos²2θ)/(sin²θ·cos θ) = 713.3. Neutrons have the same form without the factor 1 + cos²2θ.

#### Lines

From 2θ = 3.1° to 70°, 94 distinct reflections reach 1% of the strongest for X-rays or for neutrons. Reflections that overlap are listed apart.

| h k l | d (Å) | 2θ (°) | Equivalents | X-ray F (electrons) | X-ray strength (strongest = 100) | Neutron F (fm) | Neutron strength (strongest = 100) |
| --- | --- | --- | --- | --- | --- | --- | --- |
| 0 0 1 | 14.5782 | 6.06 | 2 | 22.1 | 100.0 | 15.2 | 26.4 |
| 0 0 2 | 7.2891 | 12.13 | 2 | 13.8 | 9.7 | 17.4 | 8.7 |
| 0 0 3 | 4.8594 | 18.24 | 2 | 7.3 | 1.2 | 19.9 | 5.1 |
| 0 0 4 | 3.6446 | 24.40 | 2 | 7.9 | 0.8 | 23.5 | 4.0 |
| 1 1 −2 | 3.0356 | 29.40 | 2 | 5.3 | 0.2 | 17.0 | 1.5 |
| 1 1 2 | 3.0323 | 29.43 | 2 | 4.2 | 0.1 | 16.0 | 1.3 |
| 1 −2 2 | 3.0149 | 29.61 | 2 | 6.5 | 0.3 | 19.4 | 1.9 |
| −1 2 2 | 3.0108 | 29.65 | 2 | 6.0 | 0.3 | 19.0 | 1.8 |
| 0 0 5 | 2.9156 | 30.64 | 2 | 14.6 | 1.6 | 32.3 | 4.9 |
| 1 1 −3 | 2.7525 | 32.50 | 2 | 97.8 | 62.8 | 102.7 | 44.7 |
| 1 1 3 | 2.7489 | 32.55 | 2 | 98.1 | 62.9 | 103.3 | 45.1 |
| 1 −2 3 | 2.7372 | 32.69 | 2 | 97.3 | 61.3 | 106.3 | 47.4 |
| −1 2 3 | 2.7327 | 32.75 | 2 | 97.4 | 61.2 | 106.8 | 47.6 |
| 1 1 −4 | 2.4628 | 36.45 | 2 | 21.4 | 2.3 | 29.0 | 2.9 |
| 1 1 4 | 2.4593 | 36.51 | 2 | 20.3 | 2.1 | 27.4 | 2.6 |
| 1 −2 4 | 2.4519 | 36.62 | 2 | 25.0 | 3.2 | 22.7 | 1.8 |
| −1 2 4 | 2.4476 | 36.69 | 2 | 24.5 | 3.0 | 21.9 | 1.6 |
| 0 0 6 | 2.4297 | 36.97 | 2 | 42.0 | 8.8 | 132.4 | 58.6 |
| 0 3 0 | 2.3513 | 38.25 | 2 | 39.7 | 7.2 | 173.0 | 94.0 |
| 2 −1 0 | 2.3476 | 38.31 | 2 | 38.2 | 6.7 | 178.7 | 100.0 |
| 2 0 −1 | 2.2075 | 40.85 | 2 | 1.0 | 0.0 | 21.0 | 1.2 |
| 2 0 1 | 2.2072 | 40.85 | 2 | 1.1 | 0.0 | 21.1 | 1.2 |
| 1 1 −5 | 2.1971 | 41.05 | 2 | 5.3 | 0.1 | 24.7 | 1.7 |
| 1 1 5 | 2.1940 | 41.11 | 2 | 5.2 | 0.1 | 24.5 | 1.7 |
| 1 −2 5 | 2.1894 | 41.20 | 2 | 9.4 | 0.3 | 21.1 | 1.2 |
| −1 2 5 | 2.1856 | 41.27 | 2 | 9.6 | 0.4 | 21.1 | 1.2 |
| 0 3 −3 | 2.1184 | 42.65 | 2 | 3.7 | 0.0 | 20.3 | 1.1 |
| 0 3 3 | 2.1147 | 42.72 | 2 | 4.0 | 0.1 | 20.6 | 1.1 |
| 0 0 7 | 2.0826 | 43.42 | 2 | 6.5 | 0.1 | 93.0 | 21.7 |
| 0 3 −4 | 1.9778 | 45.84 | 2 | 1.7 | 0.0 | 30.9 | 2.2 |
| 2 −1 4 | 1.9738 | 45.94 | 2 | 0.8 | 0.0 | 28.0 | 1.8 |
| 0 3 4 | 1.9738 | 45.94 | 2 | 1.7 | 0.0 | 31.2 | 2.2 |
| −2 1 4 | 1.9734 | 45.95 | 2 | 0.2 | 0.0 | 28.1 | 1.8 |
| 1 1 −6 | 1.9655 | 46.15 | 2 | 7.4 | 0.2 | 24.9 | 1.4 |
| 1 1 6 | 1.9628 | 46.21 | 2 | 7.3 | 0.2 | 24.4 | 1.3 |
| 1 −2 6 | 1.9600 | 46.28 | 2 | 3.3 | 0.0 | 35.6 | 2.8 |
| −1 2 6 | 1.9567 | 46.37 | 2 | 3.4 | 0.0 | 35.8 | 2.9 |
| 0 3 −5 | 1.8323 | 49.72 | 2 | 12.9 | 0.4 | 39.0 | 3.0 |
| 2 −1 5 | 1.8288 | 49.82 | 2 | 11.2 | 0.3 | 37.3 | 2.8 |
| −2 1 5 | 1.8283 | 49.84 | 2 | 11.9 | 0.4 | 37.5 | 2.8 |
| 0 3 5 | 1.8283 | 49.84 | 2 | 11.3 | 0.3 | 39.5 | 3.1 |
| 0 0 8 | 1.8223 | 50.01 | 2 | 2.6 | 0.0 | 56.0 | 6.2 |
| 1 1 −7 | 1.7678 | 51.66 | 2 | 5.7 | 0.1 | 37.3 | 2.6 |
| 1 1 7 | 1.7656 | 51.73 | 2 | 5.7 | 0.1 | 36.9 | 2.5 |
| 1 −2 7 | 1.7639 | 51.79 | 2 | 4.0 | 0.0 | 41.0 | 3.1 |
| −1 2 7 | 1.7611 | 51.88 | 2 | 3.8 | 0.0 | 41.3 | 3.2 |
| 0 3 −6 | 1.6916 | 54.18 | 2 | 94.9 | 18.9 | 56.8 | 5.6 |
| 2 −1 6 | 1.6885 | 54.28 | 2 | 95.0 | 18.8 | 61.4 | 6.5 |
| −2 1 6 | 1.6881 | 54.30 | 2 | 94.5 | 18.6 | 61.1 | 6.4 |
| 0 3 6 | 1.6878 | 54.31 | 2 | 95.7 | 19.1 | 58.4 | 5.9 |
| 2 2 0 | 1.6684 | 55.00 | 2 | 104.9 | 22.3 | 74.8 | 9.4 |
| 2 2 −1 | 1.6578 | 55.38 | 2 | 20.8 | 0.9 | 32.2 | 1.7 |
| 2 2 1 | 1.6573 | 55.39 | 2 | 18.0 | 0.6 | 33.5 | 1.9 |
| 2 −4 0 | 1.6544 | 55.50 | 2 | 103.6 | 21.3 | 79.4 | 10.5 |
| 2 −4 1 | 1.6441 | 55.88 | 2 | 21.0 | 0.9 | 34.9 | 2.0 |
| −2 4 1 | 1.6435 | 55.90 | 2 | 19.8 | 0.8 | 35.2 | 2.0 |
| 0 0 9 | 1.6198 | 56.79 | 2 | 2.0 | 0.0 | 53.3 | 4.5 |
| 1 1 −8 | 1.6003 | 57.55 | 2 | 13.5 | 0.3 | 46.8 | 3.4 |
| 1 1 8 | 1.5984 | 57.62 | 2 | 13.0 | 0.3 | 46.2 | 3.3 |
| 1 −2 8 | 1.5974 | 57.66 | 2 | 12.6 | 0.3 | 49.5 | 3.8 |
| −1 2 8 | 1.5950 | 57.76 | 2 | 12.4 | 0.3 | 49.7 | 3.8 |
| 0 3 −7 | 1.5608 | 59.15 | 2 | 51.1 | 4.5 | 15.7 | 0.4 |
| 2 −1 7 | 1.5581 | 59.26 | 2 | 50.3 | 4.3 | 3.6 | 0.0 |
| −2 1 7 | 1.5577 | 59.27 | 2 | 51.0 | 4.4 | 3.1 | 0.0 |
| 0 3 7 | 1.5573 | 59.29 | 2 | 49.3 | 4.2 | 15.2 | 0.3 |
| 1 4 −2 | 1.4610 | 63.64 | 2 | 2.0 | 0.0 | 30.3 | 1.2 |
| 1 4 2 | 1.4598 | 63.70 | 2 | 0.8 | 0.0 | 27.8 | 1.0 |
| 3 0 −2 | 1.4588 | 63.75 | 2 | 1.4 | 0.0 | 37.1 | 1.8 |
| 3 0 2 | 1.4585 | 63.76 | 2 | 1.6 | 0.0 | 34.9 | 1.6 |
| 1 1 −9 | 1.4580 | 63.79 | 2 | 43.5 | 2.7 | 83.7 | 9.4 |
| 0 0 10 | 1.4578 | 63.79 | 2 | 9.5 | 0.1 | 53.4 | 3.8 |
| 1 1 9 | 1.4564 | 63.86 | 2 | 43.9 | 2.8 | 85.0 | 9.7 |
| 1 −2 9 | 1.4558 | 63.89 | 2 | 42.7 | 2.6 | 85.3 | 9.8 |
| 1 −5 2 | 1.4540 | 63.98 | 2 | 0.6 | 0.0 | 36.2 | 1.8 |
| −1 2 9 | 1.4538 | 63.99 | 2 | 42.8 | 2.6 | 86.2 | 9.9 |
| −1 5 2 | 1.4527 | 64.04 | 2 | 2.1 | 0.0 | 34.7 | 1.6 |
| 3 −3 2 | 1.4519 | 64.09 | 2 | 1.6 | 0.0 | 35.0 | 1.6 |
| −3 3 2 | 1.4513 | 64.11 | 2 | 1.7 | 0.0 | 35.4 | 1.7 |
| 2 2 −5 | 1.4489 | 64.23 | 2 | 5.6 | 0.0 | 42.6 | 2.4 |
| 2 2 5 | 1.4472 | 64.32 | 2 | 5.5 | 0.0 | 39.3 | 2.0 |
| 2 −4 5 | 1.4400 | 64.68 | 2 | 5.1 | 0.0 | 44.9 | 2.7 |
| −2 4 5 | 1.4378 | 64.79 | 2 | 5.0 | 0.0 | 43.6 | 2.5 |
| 1 4 −3 | 1.4259 | 65.40 | 2 | 51.8 | 3.7 | 116.6 | 17.6 |
| 1 4 3 | 1.4243 | 65.48 | 2 | 52.2 | 3.7 | 117.7 | 17.9 |
| 3 0 −3 | 1.4236 | 65.51 | 2 | 50.7 | 3.5 | 123.9 | 19.9 |
| 3 0 3 | 1.4233 | 65.53 | 2 | 50.9 | 3.6 | 124.6 | 20.1 |
| 1 −5 3 | 1.4194 | 65.73 | 2 | 50.8 | 3.5 | 122.0 | 19.2 |
| −1 5 3 | 1.4176 | 65.83 | 2 | 51.0 | 3.5 | 123.2 | 19.5 |
| 3 −3 3 | 1.4173 | 65.85 | 2 | 50.4 | 3.4 | 123.0 | 19.4 |
| −3 3 3 | 1.4165 | 65.89 | 2 | 50.3 | 3.4 | 122.7 | 19.3 |
| 2 2 −6 | 1.3762 | 68.07 | 2 | 14.7 | 0.3 | 149.0 | 27.2 |
| 2 2 6 | 1.3744 | 68.17 | 2 | 14.8 | 0.3 | 150.9 | 27.9 |
| 2 −4 6 | 1.3686 | 68.50 | 2 | 14.4 | 0.3 | 151.2 | 27.8 |
| −2 4 6 | 1.3663 | 68.63 | 2 | 14.6 | 0.3 | 152.0 | 28.1 |

### Limits

As a test, six supercells were drawn from the harmonic phonons' own distribution of displacements, with zero-point motion. This is the rms force that the harmonic constants miss in them, as a share of the whole, at the first of 100, 300 and 600 K where it passes 40%. The test's supercell is smaller than the phonons', and has harmonic constants of its own. A large share need not shift an element's mean frequency much.

| T (K) | All atoms of S27 | H | Li | N | O |
| --- | --- | --- | --- | --- | --- |
| 100 | 63% | 69% | 25% | 65% | 26% |

Texture, absorption, anomalous scattering and diffuse scattering are left out. With the force constants interpolated between the supercell's own wave vectors, S27 has imaginary modes down to 1.89i THz, which are left out of any sum that meets them. At q = (−1/2, 0, 0) in the conventional cell's reciprocal axes, interpolation gives 1.89i THz, and a supercell that holds that wave vector gives 1.76i THz. So the structure may distort when cold, and values that hang on the lowest modes are unsure. In S27 63% of the rms force at 100 K isn't harmonic, so its values at that temperature and above are rough. No separate long-range electric term is added to the phonons, so the splitting of longitudinal from transverse optical modes is missing at Γ and rough near it. Ordinary hydrogen gives neutrons a large incoherent background, and the deuteride's strengths would differ.

## Local structure and the atoms' vibrations of polymorph S27

The phonons here are calculated in the learned interatomic potential that was used for the structure search.

Total scattering and X-ray absorption fine structure see distances between atoms, blurred by vibration. Neighbours tend to move together, so the blur is less than their separate motions would give. For two atoms joined by the unit vector d, the mean square relative displacement is σ² = d·U₁·d + d·U₂·d − 2⟨(d·u₁)(d·u₂)⟩, where U is an atom's own mean square displacement and the last term is summed over all the phonons with their phases.

### Polymorph S27

The phonons are the learned potential's, from a supercell of 4200 atoms and a mesh of 12×8×4 wave vectors. Distances are those of its static structure, with no thermal expansion.

#### Near contacts

Each row is a set of contacts that symmetry makes equal, in the first shell of its two elements. Two elements are listed if their shortest distance is within 1.25 times the larger of their nearest-neighbour distances. A shell ends at the widest gap in their distances that begins within 1.35 times the shortest. σ² is in Å². The last column is the share of the two atoms' separate motion at 300 K that their moving together removes.

| Pair | Length (Å) | In the primitive cell | σ² at 20 K | σ² at 100 K | σ² at 200 K | σ² at 300 K | σ² at 450 K | σ² at 600 K | Correlation |
| --- | --- | --- | --- | --- | --- | --- | --- | --- | --- |
| Li–H | 1.962 | 2 | 0.0244 | 0.0246 | 0.0258 | 0.0284 | 0.0340 | 0.0406 | 37% |
| Li–H | 2.019 | 2 | 0.0259 | 0.0262 | 0.0279 | 0.0315 | 0.0387 | 0.0470 | 32% |
| Li–H | 2.039 | 2 | 0.0286 | 0.0298 | 0.0326 | 0.0369 | 0.0454 | 0.0554 | 52% |
| Li–H | 2.075 | 2 | 0.0322 | 0.0390 | 0.0514 | 0.0662 | 0.0906 | 0.1161 | 22% |
| Li–H | 2.175 | 2 | 0.0274 | 0.0280 | 0.0310 | 0.0361 | 0.0456 | 0.0562 | 27% |
| Li–H | 2.195 | 2 | 0.0328 | 0.0336 | 0.0371 | 0.0429 | 0.0541 | 0.0669 | 41% |
| Li–H | 2.272 | 2 | 0.0341 | 0.0403 | 0.0514 | 0.0650 | 0.0878 | 0.1122 | 28% |
| Li–H | 2.292 | 2 | 0.0356 | 0.0516 | 0.0766 | 0.1039 | 0.1471 | 0.1915 | 0% |
| Li–H | 2.335 | 2 | 0.0290 | 0.0298 | 0.0328 | 0.0378 | 0.0475 | 0.0586 | 23% |
| Li–H | 2.402 | 2 | 0.0443 | 0.0664 | 0.1024 | 0.1420 | 0.2041 | 0.2675 | 24% |
| Li–H | 2.409 | 2 | 0.0323 | 0.0336 | 0.0381 | 0.0450 | 0.0579 | 0.0722 | 26% |
| Li–H | 2.441 | 2 | 0.0270 | 0.0288 | 0.0332 | 0.0395 | 0.0508 | 0.0632 | 40% |
| Li–H | 2.466 | 2 | 0.0284 | 0.0289 | 0.0315 | 0.0364 | 0.0460 | 0.0568 | 41% |
| Li–H | 2.499 | 2 | 0.0276 | 0.0283 | 0.0319 | 0.0376 | 0.0483 | 0.0602 | 23% |
| Li–H | 2.519 | 2 | 0.0276 | 0.0287 | 0.0326 | 0.0386 | 0.0496 | 0.0617 | 23% |
| Li–H | 2.522 | 2 | 0.0386 | 0.0618 | 0.0982 | 0.1375 | 0.1985 | 0.2606 | 35% |
| Li–H | 2.578 | 2 | 0.0250 | 0.0262 | 0.0304 | 0.0366 | 0.0477 | 0.0597 | 24% |
| H–N | 1.016 | 2 | 0.0051 | 0.0051 | 0.0051 | 0.0051 | 0.0051 | 0.0051 | 79% |
| H–N | 1.017 | 2 | 0.0052 | 0.0052 | 0.0052 | 0.0052 | 0.0052 | 0.0052 | 75% |
| H–N | 1.018 | 2 | 0.0052 | 0.0052 | 0.0052 | 0.0052 | 0.0052 | 0.0052 | 85% |
| H–N | 1.018 | 2 | 0.0052 | 0.0052 | 0.0052 | 0.0052 | 0.0052 | 0.0052 | 88% |
| H–N | 1.020 | 2 | 0.0052 | 0.0052 | 0.0052 | 0.0052 | 0.0052 | 0.0052 | 77% |
| H–N | 1.020 | 2 | 0.0052 | 0.0052 | 0.0052 | 0.0052 | 0.0052 | 0.0052 | 77% |
| Li–Li | 2.226 | 2 | 0.0088 | 0.0089 | 0.0096 | 0.0109 | 0.0136 | 0.0168 | 50% |
| Li–Li | 2.243 | 2 | 0.0088 | 0.0089 | 0.0095 | 0.0108 | 0.0135 | 0.0166 | 46% |
| Li–Li | 2.248 | 2 | 0.0090 | 0.0091 | 0.0098 | 0.0112 | 0.0140 | 0.0173 | 47% |
| Li–Li | 2.254 | 2 | 0.0093 | 0.0094 | 0.0101 | 0.0116 | 0.0146 | 0.0181 | 49% |
| Li–Li | 2.255 | 2 | 0.0090 | 0.0091 | 0.0098 | 0.0111 | 0.0140 | 0.0172 | 46% |
| Li–Li | 2.258 | 2 | 0.0090 | 0.0091 | 0.0098 | 0.0111 | 0.0139 | 0.0172 | 46% |
| Li–Li | 2.263 | 2 | 0.0093 | 0.0094 | 0.0102 | 0.0117 | 0.0148 | 0.0183 | 49% |
| Li–Li | 2.265 | 2 | 0.0095 | 0.0100 | 0.0114 | 0.0135 | 0.0175 | 0.0220 | 51% |
| Li–Li | 2.267 | 1 | 0.0092 | 0.0093 | 0.0099 | 0.0113 | 0.0142 | 0.0176 | 45% |
| Li–Li | 2.294 | 1 | 0.0097 | 0.0098 | 0.0106 | 0.0123 | 0.0156 | 0.0194 | 49% |
| Li–Li | 2.295 | 1 | 0.0093 | 0.0094 | 0.0101 | 0.0116 | 0.0146 | 0.0180 | 44% |
| Li–Li | 2.300 | 1 | 0.0094 | 0.0096 | 0.0104 | 0.0120 | 0.0152 | 0.0189 | 46% |
| Li–Li | 2.300 | 2 | 0.0093 | 0.0094 | 0.0102 | 0.0118 | 0.0149 | 0.0185 | 41% |
| Li–Li | 2.301 | 2 | 0.0094 | 0.0097 | 0.0109 | 0.0128 | 0.0164 | 0.0205 | 46% |
| Li–Li | 2.304 | 2 | 0.0093 | 0.0094 | 0.0101 | 0.0115 | 0.0145 | 0.0180 | 41% |
| Li–Li | 2.309 | 2 | 0.0093 | 0.0095 | 0.0104 | 0.0121 | 0.0154 | 0.0191 | 38% |
| Li–Li | 2.309 | 2 | 0.0095 | 0.0095 | 0.0103 | 0.0119 | 0.0150 | 0.0186 | 41% |
| Li–Li | 2.309 | 2 | 0.0095 | 0.0095 | 0.0103 | 0.0118 | 0.0149 | 0.0185 | 42% |
| Li–Li | 2.312 | 2 | 0.0094 | 0.0095 | 0.0102 | 0.0117 | 0.0148 | 0.0183 | 41% |
| Li–Li | 2.312 | 2 | 0.0094 | 0.0095 | 0.0102 | 0.0118 | 0.0148 | 0.0184 | 41% |
| Li–Li | 2.313 | 2 | 0.0094 | 0.0095 | 0.0102 | 0.0118 | 0.0149 | 0.0184 | 41% |
| Li–Li | 2.314 | 2 | 0.0094 | 0.0096 | 0.0105 | 0.0121 | 0.0154 | 0.0192 | 39% |
| Li–Li | 2.314 | 2 | 0.0095 | 0.0096 | 0.0103 | 0.0119 | 0.0150 | 0.0186 | 41% |
| Li–Li | 2.315 | 2 | 0.0095 | 0.0096 | 0.0103 | 0.0119 | 0.0150 | 0.0186 | 41% |
| Li–Li | 2.315 | 2 | 0.0095 | 0.0096 | 0.0104 | 0.0121 | 0.0153 | 0.0190 | 42% |
| Li–Li | 2.316 | 2 | 0.0095 | 0.0096 | 0.0104 | 0.0120 | 0.0152 | 0.0189 | 42% |
| Li–Li | 2.316 | 2 | 0.0095 | 0.0096 | 0.0103 | 0.0119 | 0.0151 | 0.0187 | 41% |
| Li–Li | 2.317 | 2 | 0.0095 | 0.0096 | 0.0105 | 0.0121 | 0.0154 | 0.0191 | 41% |
| Li–Li | 2.317 | 2 | 0.0096 | 0.0097 | 0.0106 | 0.0122 | 0.0155 | 0.0193 | 42% |
| Li–Li | 2.319 | 2 | 0.0095 | 0.0096 | 0.0104 | 0.0119 | 0.0151 | 0.0188 | 41% |
| Li–Li | 2.320 | 2 | 0.0095 | 0.0096 | 0.0104 | 0.0119 | 0.0151 | 0.0187 | 41% |
| Li–Li | 2.322 | 2 | 0.0094 | 0.0095 | 0.0103 | 0.0118 | 0.0149 | 0.0185 | 40% |
| Li–Li | 2.323 | 2 | 0.0094 | 0.0095 | 0.0102 | 0.0117 | 0.0148 | 0.0184 | 41% |
| Li–Li | 2.326 | 2 | 0.0094 | 0.0095 | 0.0104 | 0.0120 | 0.0152 | 0.0189 | 40% |
| Li–Li | 2.327 | 2 | 0.0094 | 0.0096 | 0.0104 | 0.0120 | 0.0153 | 0.0190 | 41% |
| Li–Li | 2.338 | 2 | 0.0098 | 0.0109 | 0.0131 | 0.0161 | 0.0214 | 0.0271 | 28% |
| Li–Li | 2.339 | 2 | 0.0100 | 0.0102 | 0.0114 | 0.0135 | 0.0174 | 0.0219 | 45% |
| Li–Li | 2.339 | 1 | 0.0097 | 0.0098 | 0.0107 | 0.0123 | 0.0157 | 0.0195 | 44% |
| Li–Li | 2.340 | 1 | 0.0099 | 0.0101 | 0.0110 | 0.0129 | 0.0165 | 0.0206 | 46% |
| Li–Li | 2.345 | 2 | 0.0099 | 0.0101 | 0.0112 | 0.0132 | 0.0169 | 0.0212 | 42% |
| Li–Li | 2.363 | 2 | 0.0108 | 0.0123 | 0.0152 | 0.0191 | 0.0258 | 0.0330 | 40% |
| Li–Li | 2.380 | 2 | 0.0097 | 0.0099 | 0.0109 | 0.0128 | 0.0164 | 0.0204 | 43% |
| Li–Li | 2.480 | 1 | 0.0122 | 0.0127 | 0.0151 | 0.0187 | 0.0251 | 0.0321 | 45% |
| Li–Li | 2.586 | 1 | 0.0108 | 0.0110 | 0.0123 | 0.0146 | 0.0191 | 0.0240 | 40% |
| Li–Li | 2.683 | 1 | 0.0117 | 0.0121 | 0.0141 | 0.0172 | 0.0230 | 0.0292 | 28% |
| Li–N | 1.989 | 2 | 0.0076 | 0.0076 | 0.0084 | 0.0098 | 0.0127 | 0.0158 | 47% |
| Li–N | 2.010 | 2 | 0.0079 | 0.0080 | 0.0089 | 0.0106 | 0.0138 | 0.0174 | 51% |
| Li–N | 2.018 | 2 | 0.0075 | 0.0076 | 0.0084 | 0.0099 | 0.0127 | 0.0159 | 46% |
| Li–N | 2.041 | 2 | 0.0079 | 0.0080 | 0.0089 | 0.0105 | 0.0137 | 0.0172 | 47% |
| Li–N | 2.049 | 2 | 0.0081 | 0.0083 | 0.0092 | 0.0109 | 0.0143 | 0.0180 | 61% |
| Li–N | 2.064 | 2 | 0.0089 | 0.0091 | 0.0105 | 0.0128 | 0.0171 | 0.0217 | 38% |
| Li–N | 2.073 | 2 | 0.0088 | 0.0091 | 0.0107 | 0.0131 | 0.0176 | 0.0224 | 57% |
| Li–N | 2.077 | 2 | 0.0089 | 0.0091 | 0.0105 | 0.0128 | 0.0171 | 0.0217 | 37% |
| Li–N | 2.079 | 2 | 0.0088 | 0.0090 | 0.0105 | 0.0128 | 0.0171 | 0.0217 | 44% |
| Li–N | 2.080 | 2 | 0.0089 | 0.0091 | 0.0106 | 0.0130 | 0.0173 | 0.0220 | 43% |
| Li–N | 2.081 | 2 | 0.0083 | 0.0084 | 0.0095 | 0.0113 | 0.0148 | 0.0187 | 42% |
| Li–N | 2.125 | 2 | 0.0088 | 0.0090 | 0.0104 | 0.0127 | 0.0169 | 0.0215 | 55% |
| Li–N | 2.255 | 2 | 0.0118 | 0.0128 | 0.0166 | 0.0217 | 0.0303 | 0.0393 | 21% |
| Li–O | 1.911 | 2 | 0.0069 | 0.0070 | 0.0076 | 0.0089 | 0.0113 | 0.0141 | 40% |
| Li–O | 1.916 | 2 | 0.0071 | 0.0073 | 0.0081 | 0.0096 | 0.0124 | 0.0155 | 43% |
| Li–O | 1.925 | 2 | 0.0074 | 0.0075 | 0.0083 | 0.0098 | 0.0127 | 0.0159 | 48% |
| Li–O | 1.926 | 2 | 0.0072 | 0.0073 | 0.0080 | 0.0093 | 0.0119 | 0.0149 | 41% |
| Li–O | 1.927 | 2 | 0.0073 | 0.0074 | 0.0082 | 0.0097 | 0.0125 | 0.0157 | 42% |
| Li–O | 1.932 | 2 | 0.0075 | 0.0077 | 0.0085 | 0.0101 | 0.0131 | 0.0164 | 46% |
| Li–O | 1.937 | 2 | 0.0076 | 0.0077 | 0.0085 | 0.0100 | 0.0130 | 0.0163 | 41% |
| Li–O | 1.943 | 2 | 0.0074 | 0.0075 | 0.0083 | 0.0098 | 0.0127 | 0.0159 | 35% |
| Li–O | 1.944 | 2 | 0.0075 | 0.0076 | 0.0084 | 0.0100 | 0.0129 | 0.0162 | 40% |
| Li–O | 1.945 | 2 | 0.0076 | 0.0077 | 0.0086 | 0.0102 | 0.0132 | 0.0166 | 40% |
| Li–O | 1.949 | 2 | 0.0075 | 0.0076 | 0.0084 | 0.0099 | 0.0128 | 0.0161 | 34% |
| Li–O | 1.953 | 2 | 0.0076 | 0.0077 | 0.0085 | 0.0101 | 0.0131 | 0.0165 | 34% |
| Li–O | 1.954 | 2 | 0.0078 | 0.0079 | 0.0088 | 0.0104 | 0.0136 | 0.0171 | 38% |
| Li–O | 1.955 | 2 | 0.0076 | 0.0077 | 0.0086 | 0.0102 | 0.0132 | 0.0166 | 33% |
| Li–O | 1.957 | 2 | 0.0075 | 0.0076 | 0.0085 | 0.0100 | 0.0130 | 0.0163 | 34% |
| Li–O | 1.960 | 2 | 0.0077 | 0.0078 | 0.0087 | 0.0103 | 0.0134 | 0.0169 | 33% |
| Li–O | 1.963 | 2 | 0.0076 | 0.0078 | 0.0087 | 0.0104 | 0.0136 | 0.0171 | 34% |
| Li–O | 1.963 | 2 | 0.0078 | 0.0081 | 0.0092 | 0.0110 | 0.0145 | 0.0183 | 34% |
| Li–O | 1.964 | 2 | 0.0078 | 0.0079 | 0.0089 | 0.0106 | 0.0138 | 0.0174 | 33% |
| Li–O | 1.965 | 2 | 0.0077 | 0.0078 | 0.0087 | 0.0104 | 0.0136 | 0.0171 | 32% |
| Li–O | 1.967 | 2 | 0.0080 | 0.0081 | 0.0091 | 0.0109 | 0.0143 | 0.0181 | 34% |
| Li–O | 1.969 | 2 | 0.0078 | 0.0080 | 0.0089 | 0.0107 | 0.0140 | 0.0176 | 32% |
| Li–O | 1.972 | 2 | 0.0080 | 0.0082 | 0.0093 | 0.0112 | 0.0148 | 0.0187 | 34% |
| Li–O | 1.975 | 2 | 0.0081 | 0.0083 | 0.0094 | 0.0113 | 0.0149 | 0.0188 | 37% |
| Li–O | 1.979 | 2 | 0.0080 | 0.0081 | 0.0091 | 0.0109 | 0.0143 | 0.0180 | 30% |
| Li–O | 1.993 | 2 | 0.0083 | 0.0084 | 0.0096 | 0.0117 | 0.0154 | 0.0195 | 27% |
| Li–O | 1.993 | 2 | 0.0081 | 0.0083 | 0.0095 | 0.0115 | 0.0152 | 0.0192 | 28% |
| Li–O | 2.001 | 2 | 0.0083 | 0.0084 | 0.0097 | 0.0117 | 0.0155 | 0.0197 | 29% |
| Li–O | 2.005 | 2 | 0.0086 | 0.0089 | 0.0104 | 0.0128 | 0.0171 | 0.0217 | 28% |
| Li–O | 2.007 | 2 | 0.0086 | 0.0088 | 0.0101 | 0.0123 | 0.0163 | 0.0207 | 30% |
| Li–O | 2.008 | 2 | 0.0084 | 0.0086 | 0.0099 | 0.0121 | 0.0161 | 0.0204 | 27% |
| Li–O | 2.009 | 2 | 0.0084 | 0.0086 | 0.0099 | 0.0121 | 0.0160 | 0.0204 | 26% |
| Li–O | 2.011 | 2 | 0.0084 | 0.0086 | 0.0099 | 0.0120 | 0.0160 | 0.0203 | 25% |
| Li–O | 2.013 | 2 | 0.0086 | 0.0089 | 0.0103 | 0.0127 | 0.0169 | 0.0216 | 27% |
| Li–O | 2.016 | 2 | 0.0085 | 0.0088 | 0.0101 | 0.0124 | 0.0165 | 0.0210 | 28% |
| Li–O | 2.016 | 2 | 0.0085 | 0.0087 | 0.0101 | 0.0124 | 0.0165 | 0.0210 | 25% |
| Li–O | 2.019 | 2 | 0.0092 | 0.0098 | 0.0118 | 0.0149 | 0.0202 | 0.0259 | 34% |
| Li–O | 2.019 | 2 | 0.0086 | 0.0089 | 0.0103 | 0.0127 | 0.0169 | 0.0216 | 26% |
| Li–O | 2.020 | 2 | 0.0086 | 0.0089 | 0.0104 | 0.0127 | 0.0170 | 0.0217 | 25% |
| Li–O | 2.023 | 2 | 0.0088 | 0.0090 | 0.0106 | 0.0131 | 0.0175 | 0.0223 | 25% |
| Li–O | 2.026 | 2 | 0.0085 | 0.0088 | 0.0101 | 0.0124 | 0.0166 | 0.0210 | 25% |
| Li–O | 2.029 | 2 | 0.0087 | 0.0089 | 0.0104 | 0.0128 | 0.0171 | 0.0217 | 24% |
| Li–O | 2.050 | 2 | 0.0093 | 0.0096 | 0.0114 | 0.0142 | 0.0192 | 0.0246 | 21% |
| Li–O | 2.060 | 2 | 0.0107 | 0.0126 | 0.0171 | 0.0227 | 0.0320 | 0.0416 | 25% |
| Li–O | 2.060 | 2 | 0.0094 | 0.0097 | 0.0117 | 0.0147 | 0.0199 | 0.0256 | 19% |
| Li–O | 2.103 | 2 | 0.0102 | 0.0107 | 0.0132 | 0.0169 | 0.0232 | 0.0298 | 12% |
| Li–O | 2.227 | 2 | 0.0133 | 0.0147 | 0.0203 | 0.0273 | 0.0388 | 0.0506 | −2% |

Where a shell is narrow, a measurement sees its thermal σ² and the static variance of its lengths added together. By kind, and split at any gap of over 0.2 Å, these are:

| Pair | Contacts in the primitive cell | Mean length (Å) | Static variance (Å²) | Thermal σ² at 20 K (Å²) | At 300 K | Range of lengths (Å) | Range of σ² at 300 K |
| --- | --- | --- | --- | --- | --- | --- | --- |
| Li–H | 34 | 2.306 | 0.0367 | 0.0306 | 0.0566 | 1.962 to 2.578 | 0.0284 to 0.1420 |
| H–N | 12 | 1.018 | 0.0000 | 0.0052 | 0.0052 | 1.016 to 1.020 | 0.0051 to 0.0052 |
| Li–Li | 81 | 2.316 | 0.0040 | 0.0095 | 0.0124 | 2.226 to 2.683 | 0.0108 to 0.0191 |
| Li–N | 26 | 2.072 | 0.0040 | 0.0086 | 0.0125 | 1.989 to 2.255 | 0.0098 to 0.0217 |
| Li–O | 94 | 1.988 | 0.0030 | 0.0083 | 0.0120 | 1.911 to 2.227 | 0.0089 to 0.0273 |

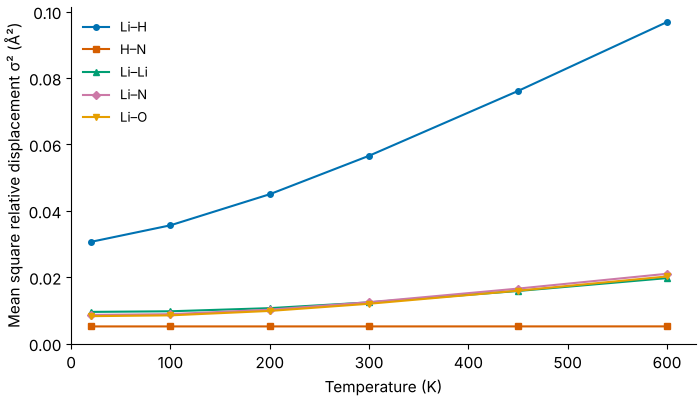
The mean σ² of each kind of near contact in S27. A stiff bond has a small value that rises slowly.

#### Pair distribution

Every pair within 13.5 Å adds a Gaussian of variance σ² at its distance. With ρᵢⱼ(r) the pairs of two elements per Å and per atom, each counted from both of its atoms, ρ the atoms per Å³ and w an element's weight, G(r) = Σ wᵢ·wⱼ·ρᵢⱼ(r)/(⟨w⟩²·r) − 4πr·ρ. Here ρ = 1/7.748. For X-rays w is taken as the atomic number. At 300 K, in 1/Å²:

| r (Å) | X-rays |
| --- | --- |
| 1.20 | −1.91 |
| 1.30 | −2.10 |
| 1.40 | −2.26 |
| 1.50 | −2.40 |
| 1.60 | −2.53 |
| 1.70 | −2.32 |
| 1.80 | −0.18 |
| 1.90 | 4.58 |
| 2.00 | 6.51 |
| 2.10 | 3.26 |
| 2.20 | 0.35 |
| 2.30 | −0.69 |
| 2.40 | −1.92 |
| 2.50 | −3.14 |
| 2.60 | −3.70 |
| 2.70 | −3.92 |
| 2.80 | −4.05 |
| 2.90 | −4.01 |
| 3.00 | −3.14 |
| 3.10 | 1.23 |
| 3.20 | 9.38 |
| 3.30 | 9.59 |
| 3.40 | 1.71 |
| 3.50 | −2.01 |
| 3.60 | −0.56 |
| 3.70 | 4.24 |
| 3.80 | 8.23 |
| 3.90 | 6.21 |
| 4.00 | 0.66 |
| 4.10 | −3.25 |
| 4.20 | −4.95 |
| 4.30 | −5.48 |
| 4.40 | −4.96 |
| 4.50 | −3.02 |
| 4.60 | −1.24 |
| 4.70 | −2.13 |
| 4.80 | −2.79 |
| 4.90 | −0.14 |
| 5.00 | 2.79 |
| 5.10 | 2.09 |
| 5.20 | −1.10 |
| 5.30 | −3.67 |
| 5.40 | −3.73 |
| 5.50 | 0.64 |
| 5.60 | 7.00 |
| 5.70 | 6.97 |
| 5.80 | 2.98 |
| 5.90 | 2.61 |
| 6.00 | 2.91 |
| 6.10 | −0.13 |
| 6.20 | −3.83 |
| 6.30 | −5.14 |
| 6.40 | −3.71 |
| 6.50 | −1.20 |
| 6.60 | 0.27 |
| 6.70 | 2.50 |
| 6.80 | 4.84 |
| 6.90 | 3.17 |
| 7.00 | −0.98 |
| 7.10 | −2.48 |
| 7.20 | 0.38 |
| 7.30 | 3.54 |
| 7.40 | 2.40 |
| 7.50 | −0.22 |
| 7.60 | −2.53 |
| 7.70 | −5.10 |
| 7.80 | −6.30 |
| 7.90 | −5.11 |
| 8.00 | −3.26 |

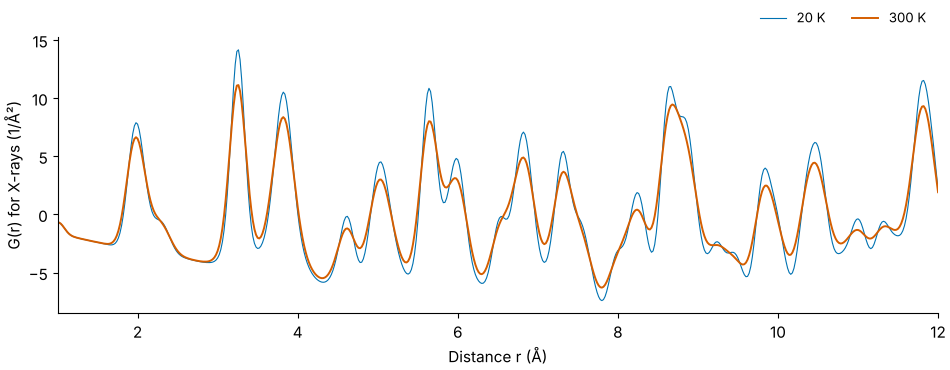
The reduced pair distribution function of S27 at 20 and 300 K, weighted for X-rays. The peaks' widths come from harmonic vibration alone, with no instrument's blur.

#### Kinetic energies and isotopes

An atom's kinetic energy K is half of its share of every mode's energy, and its mean force constant is its mass times its mean square angular frequency. K exceeds the classical 3kT/2 by an amount that, when hot, goes as the force constant over the mass, so among one element's sites the stiffest draws the heavy isotopes most. Modes too soft to count elsewhere are given their classical energy here. For a nominal isotope one unit heavier than the element's mean mass m, whether or not it has one, ln β = (K/kT − 3/2)/(m + 1), to first order in the mass. For the first site below at 300 K that is (155.662/25.852 − 1.5)/(1.01 + 1) = 2251.63×10⁻³. Between two phases at equilibrium the difference of their 1000 ln β is the vibrational part of the fractionation, per thousand. In the heaviest elements the nucleus's size matters more.

| Element | Atoms | Nearest neighbour (Å) | K at 20 K (meV) | K at 300 K | K at 600 K | Force constant (N/m) | 1000 ln β at 300 K | At 600 K |
| --- | --- | --- | --- | --- | --- | --- | --- | --- |
| H | 2 | 1.020 | 150.672 | 155.662 | 172.284 | 256 | 2251.63 | 912.42 |
| H | 2 | 1.018 | 148.640 | 154.978 | 172.111 | 258 | 2238.45 | 910.74 |
| H | 2 | 1.020 | 150.354 | 155.621 | 172.221 | 255 | 2250.83 | 911.80 |
| H | 2 | 1.017 | 148.823 | 154.777 | 172.226 | 259 | 2234.58 | 911.85 |
| H | 2 | 1.016 | 143.811 | 152.160 | 170.989 | 259 | 2184.17 | 899.94 |
| H | 2 | 1.018 | 148.550 | 154.750 | 172.087 | 258 | 2234.07 | 910.51 |
| Li | 1 | 2.019 | 38.326 | 51.714 | 84.469 | 78 | 63.02 | 16.84 |
| Li | 2 | 1.945 | 43.565 | 55.045 | 86.384 | 100 | 79.25 | 21.50 |
| Li | 1 | 2.049 | 35.716 | 50.568 | 83.882 | 72 | 57.44 | 15.41 |
| Li | 1 | 1.972 | 42.765 | 54.377 | 85.969 | 95 | 76.00 | 20.49 |
| Li | 1 | 2.007 | 43.498 | 54.928 | 86.300 | 99 | 78.68 | 21.30 |
| Li | 1 | 1.979 | 43.158 | 54.598 | 86.093 | 97 | 77.07 | 20.79 |
| Li | 2 | 1.926 | 45.120 | 55.946 | 86.873 | 106 | 83.64 | 22.69 |
| Li | 2 | 1.925 | 44.000 | 55.288 | 86.504 | 102 | 80.43 | 21.80 |
| Li | 2 | 1.949 | 43.421 | 54.821 | 86.229 | 98 | 78.16 | 21.13 |
| Li | 1 | 1.993 | 42.352 | 54.118 | 85.825 | 94 | 74.73 | 20.14 |
| Li | 2 | 1.932 | 40.427 | 53.252 | 85.374 | 89 | 70.51 | 19.04 |
| Li | 1 | 1.937 | 41.824 | 53.869 | 85.701 | 92 | 73.52 | 19.84 |
| Li | 1 | 1.943 | 42.439 | 54.275 | 85.924 | 95 | 75.50 | 20.38 |
| Li | 2 | 1.963 | 42.955 | 54.526 | 86.061 | 96 | 76.72 | 20.72 |
| Li | 2 | 1.944 | 43.690 | 55.104 | 86.411 | 101 | 79.54 | 21.57 |
| Li | 2 | 1.953 | 42.976 | 54.585 | 86.099 | 97 | 77.01 | 20.81 |
| Li | 1 | 1.916 | 37.668 | 51.906 | 84.648 | 80 | 63.96 | 17.27 |
| Li | 2 | 1.960 | 43.240 | 54.720 | 86.171 | 98 | 77.67 | 20.99 |
| Li | 1 | 1.911 | 42.158 | 54.228 | 85.914 | 95 | 75.27 | 20.36 |
| Li | 2 | 1.965 | 43.279 | 54.728 | 86.176 | 98 | 77.71 | 21.00 |
| N | 2 | 1.018 | 42.635 | 59.971 | 93.105 | 541 | 54.63 | 20.04 |
| N | 2 | 1.020 | 44.485 | 60.569 | 93.409 | 547 | 56.17 | 20.43 |
| N | 1 | 1.016 | 43.609 | 60.244 | 93.300 | 553 | 55.33 | 20.29 |
| N | 1 | 1.017 | 45.199 | 61.095 | 93.764 | 561 | 57.52 | 20.89 |
| O | 2 | 1.943 | 35.730 | 49.900 | 83.440 | 152 | 25.31 | 6.69 |
| O | 2 | 1.911 | 35.390 | 49.803 | 83.395 | 151 | 25.09 | 6.64 |
| O | 2 | 1.916 | 36.091 | 50.295 | 83.669 | 159 | 26.21 | 6.96 |
| O | 2 | 1.937 | 35.646 | 49.921 | 83.453 | 153 | 25.36 | 6.71 |
| O | 1 | 1.953 | 36.075 | 50.086 | 83.540 | 155 | 25.73 | 6.81 |
| O | 1 | 1.949 | 36.490 | 50.322 | 83.670 | 158 | 26.27 | 6.96 |
| O | 1 | 1.927 | 36.067 | 50.196 | 83.609 | 157 | 25.98 | 6.89 |
| O | 1 | 1.945 | 35.919 | 50.078 | 83.538 | 155 | 25.71 | 6.81 |

### Limits

As a test, six supercells were drawn from the harmonic phonons' own distribution of displacements, with zero-point motion. This is the rms force that the harmonic constants miss in them, as a share of the whole, at the first of 100, 300 and 600 K where it passes 40%. The test's supercell is smaller than the phonons', and has harmonic constants of its own. A large share need not shift an element's mean frequency much.

| T (K) | All atoms of S27 | H | Li | N | O |
| --- | --- | --- | --- | --- | --- |
| 100 | 63% | 69% | 25% | 65% | 26% |

The motion is harmonic, so the peaks are symmetric. These values have no error bar of their own. With the force constants interpolated between the supercell's own wave vectors, S27 has imaginary modes down to 1.89i THz, which are left out of any sum that meets them. At q = (−1/2, 0, 0) in the conventional cell's reciprocal axes, interpolation gives 1.89i THz, and a supercell that holds that wave vector gives 1.76i THz. So the structure may distort when cold, and values that hang on the lowest modes are unsure. In S27 63% of the rms force at 100 K isn't harmonic, so its values at that temperature and above are rough. No separate long-range electric term is added to the phonons, so the splitting of longitudinal from transverse optical modes is missing at Γ and rough near it. The Li–H shell has no clear end, as the next distance after 2.578 Å is 2.686 Å. No G(r) is given for neutrons, since the mean scattering length that divides it is near zero or isn't tabulated. Hydrogen's ln β is rough, since it is first order in a mass that doubles.

## Optical properties of Li5H2NO2 in polymorph S27

It is one ordered structure, in space group P1.

#### Set-up

The cell has 60 atoms, and these vectors in Å, which fix the axes x, y and z and all fractional coordinates: a₁ = (4.6359, -0.0010, -0.0008); a₂ = (2.2711, 6.9648, 0.0001); a₃ = (0.0002, 0.0088, 14.4465). The ground state is that of r²SCAN+rVV10 in VASP, at 600 eV on a 4×3×2 mesh, with 204 valence electrons.

```
       N       E                     dE             d eps       ncg     rms          rms(c)
DAV:   1    -0.370881744504E+03   -0.37088E+03   -0.59197E+00  6168   0.174E+01    0.533E+00
DAV:   2    -0.370909952104E+03   -0.28208E-01   -0.11524E+00  5968   0.522E+00    0.376E+00
DAV:   3    -0.370825059368E+03    0.84893E-01   -0.91609E-02  6560   0.338E+00    0.444E-01
DAV:   4    -0.370820911571E+03    0.41478E-02   -0.66173E-02  6200   0.999E-01    0.354E-01
DAV:   5    -0.370814380660E+03    0.65309E-02   -0.10926E-02  6464   0.531E-01    0.235E-01
DAV:   6    -0.370813837425E+03    0.54324E-03   -0.19112E-03  6464   0.289E-01    0.154E-01
DAV:   7    -0.370811819452E+03    0.20180E-02   -0.18868E-03  6848   0.530E-01    0.723E-02
DAV:   8    -0.370811943877E+03   -0.12442E-03   -0.17114E-03  6272   0.201E-01    0.290E-02
DAV:   9    -0.370811963855E+03   -0.19979E-04   -0.21353E-04  5984   0.530E-02    0.304E-02
DAV:  10    -0.370811944167E+03    0.19689E-04   -0.45422E-05  5096   0.579E-02    0.106E-02
DAV:  11    -0.370811948321E+03   -0.41547E-05   -0.26136E-05  3720   0.215E-02
   1 F= -.37081195E+03 E0= -.37081195E+03  d E =-.671448E-39
```

Its density was then held while many empty bands were found on other meshes. ε₂ is the sum of the squared dipoles of all the vertical transitions at each energy, integrated by tetrahedra, and ε₁ follows from it by the Kramers–Kronig relation. This treats electrons and holes as independent, so it has no excitons, no local fields and no transitions that need a phonon. These are the optical run's main settings.

```
ENCUT = 600
NBANDS = 243
ISMEAR = -5
SIGMA = 0.03
METAGGA = R2SCAN
LUSE_VDW = True
BPARAM = 11.95
CPARAM = 0.0093
ICHARG = 11
LOPTICS = True
OMEGAMAX = 120
NEDOS = 12001
CSHIFT = 1e-06
```

#### Convergence

On the 5×3×1 mesh VASP's real part begins with the static tensor:

```
  frequency dependent      REAL DIELECTRIC FUNCTION (independent particle, no local field effects) density-density
     E(ev)        X           Y           Z          XY          YZ          ZX
    0.000000    2.681104    2.685254    2.718376    0.002710    0.000246    0.000077
```

On the 7×4×2 mesh VASP's real part begins with the static tensor:

```
  frequency dependent      REAL DIELECTRIC FUNCTION (independent particle, no local field effects) density-density
     E(ev)        X           Y           Z          XY          YZ          ZX
    0.000000    2.688203    2.690675    2.712103    0.000912    0.000227   -0.000024
```

| Mesh | Distinct points | Bands | Complete to (eV) | Least direct gap (eV) | ε₁(0) along x | Along y | Along z | Mean |
| --- | --- | --- | --- | --- | --- | --- | --- | --- |
| 5×3×1 | 8 | 248 | 25.19 | 4.121 | 2.681 | 2.685 | 2.718 | 2.695 |
| 7×4×2 | 30 | 256 | 25.58 | 4.121 | 2.688 | 2.691 | 2.712 | 2.697 |

A run is complete up to its top band's lowest level, measured from the valence top. VASP rounds the number of bands up to suit its processors, so two meshes can have unlike numbers. The finer mesh is the one used from here on. As a check, the static limit was also summed directly from the dipoles at the mesh's points, as ε = 1 + (8π e²/V) Σ w r²/ΔE, where r² is the squared dipole as a mean over x, y and z, with e² = 14.400 eV Å, V = 466.48 Å³ and w each point's weight with its spins. That gives 2.700, against 2.697 from VASP. Up to 23 eV, where both runs are complete, this sum is 2.634 on the coarser mesh and 2.632 on the finer. The table shows how this sum and the oscillator strengths build up with the transitions' energy.

| Up to (eV) | ε₁(0) so far | Electrons' worth of strength |
| --- | --- | --- |
| 5 | 1.024 | 0.17 |
| 6 | 1.064 | 0.60 |
| 7 | 1.153 | 1.90 |
| 8 | 1.391 | 6.48 |
| 9 | 1.639 | 12.52 |
| 10 | 1.807 | 17.60 |
| 11 | 1.884 | 20.43 |
| 12 | 1.978 | 24.71 |
| 14 | 2.241 | 39.81 |
| 16 | 2.443 | 54.86 |
| 18 | 2.529 | 63.27 |
| 20 | 2.586 | 70.11 |
| 22 | 2.621 | 75.36 |
| 24 | 2.642 | 79.04 |
| 26 | 2.660 | 82.92 |
| 28 | 2.675 | 86.51 |
| 30 | 2.681 | 88.12 |
| all | 2.700 | 106.62 |

A complete set of bands would give about the cell's 204 electrons, so 97 are missing, all in transitions above 25.58 eV. One electron's strength at the energy ΔE adds (4π e² ħ²/mV)/ΔE² = 2.96 eV²/ΔE² to the static permittivity. So the permittivity here is too low, by at most 97 × 2.96/25.58² = 0.44, and by less as far as those transitions lie higher.

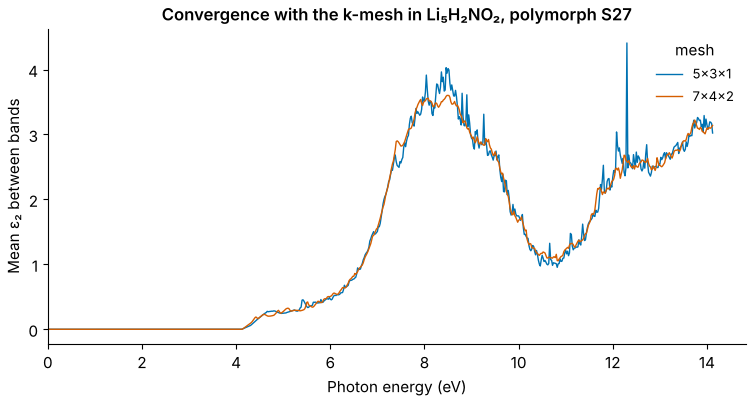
The mean ε₂ of transitions between bands on each k-mesh, as calculated, with no shift and no further smoothing.

#### The gap

The band edges were sought on the finer mesh and in a further run at the held density, at Γ and at the band edges' own points. These are VASP's levels in eV round the gap, where the edges and the least direct gap lie.

```
 k-point     2 :      -0.4000    0.2500    0.0000
  band No.  band energies     occupation
    101       0.6519      2.00000
    102       0.9086      2.00000
    103       6.5060      0.00000
    104       6.5682      0.00000
 k-point     1 :       0.0000    0.0000    0.0000
  band No.  band energies     occupation
    101       0.6653      2.00000
    102       0.8482      2.00000
    103       4.9694      0.00000
    104       5.9992      0.00000
```

So r²SCAN+rVV10 has the valence top at (-0.4, 0.25, 0) and the conduction bottom at Γ, and its gap is 4.9694 − 0.9086 = 4.061 eV. The least direct gap is 4.121 eV, at Γ.

A semilocal functional tends to make gaps too narrow, so the levels were calculated again in the hybrid HSE06. A gap needs fewer k-points than a spectrum does. It was run at 500 eV on a 3×2×1 mesh, with the band edges' own points added at no weight where the mesh lacks them. r²SCAN was run first with the same settings and no rVV10, to give the starting orbitals and a gap to compare with.

```
 k-point     5 :      -0.4000    0.2500    0.0000
  band No.  band energies     occupation
    101       0.6676      2.00000
    102       0.9213      2.00000
    103       6.5702      0.00000
    104       6.6288      0.00000
 k-point     1 :       0.0000    0.0000    0.0000
  band No.  band energies     occupation
    101       0.6803      2.00000
    102       0.8622      2.00000
    103       5.0373      0.00000
    104       6.0666      0.00000
```

Its gap is 5.0373 − 0.9213 = 4.116 eV, and its least direct gap among these few points 4.175 eV. The hybrid then took these settings and cycles.

```
ENCUT = 500
NBANDS = 128
GGA = PE
LHFCALC = True
HFSCREEN = 0.20787
PRECFOCK = Fast
```

```
       N       E                     dE             d eps       ncg     rms          rms(c)
DAV:   1    -0.386975591343E+03   -0.38698E+03   -0.21201E+00  1280   0.714E+00    0.251E+00
DAV:   2    -0.386987093960E+03   -0.11503E-01   -0.65970E-02  1792   0.129E+00    0.186E+00
DAV:   3    -0.386983278023E+03    0.38159E-02   -0.85729E-03  1728   0.435E-01    0.126E+00
DAV:   4    -0.386982870369E+03    0.40765E-03   -0.35407E-03  1680   0.266E-01    0.847E-01
DAV:   5    -0.386982749634E+03    0.12074E-03   -0.33437E-04   880   0.120E-01    0.618E-01
DAV:   6    -0.386982624613E+03    0.12502E-03   -0.31340E-04   880   0.856E-02    0.456E-01
DAV:   7    -0.386982547465E+03    0.77148E-04   -0.12136E-04   880   0.753E-02
   1 F= -.38698255E+03 E0= -.38698255E+03  d E =-.361327E-19
```

These are its levels at every point that was run.

```
 k-point     1 :       0.0000    0.0000    0.0000
  band No.  band energies     occupation
    101      -0.1133      2.00000
    102       0.1047      2.00000
    103       5.2792      0.00000
    104       6.1620      0.00000
 k-point     2 :       0.3333    0.0000    0.0000
  band No.  band energies     occupation
    101      -0.1779      2.00000
    102       0.0804      2.00000
    103       6.2954      0.00000
    104       7.3429      0.00000
 k-point     3 :       0.0000    0.5000    0.0000
  band No.  band energies     occupation
    101      -0.1550      2.00000
    102      -0.0039      2.00000
    103       5.9820      0.00000
    104       6.2372      0.00000
 k-point     4 :       0.3333    0.5000    0.0000
  band No.  band energies     occupation
    101      -0.2013      2.00000
    102       0.1418      2.00000
    103       6.4227      0.00000
    104       7.0964      0.00000
 k-point     5 :      -0.4000    0.2500    0.0000
  band No.  band energies     occupation
    101      -0.1686      2.00000
    102       0.1861      2.00000
    103       6.8136      0.00000
    104       6.8903      0.00000
```

The valence top lies at (-0.4, 0.25, 0) and the conduction bottom at Γ, so the gap is 5.2792 − 0.1861 = 5.093 eV. Among these points the least direct gap is 5.175 eV, at Γ. At the same settings the hybrid thus changes the gap by +0.977 eV. Those settings, with no rVV10, a lower cutoff and fewer points, take the gap from r²SCAN+rVV10's 4.061 to 4.116 eV, which no error bar here covers. Against the gap of the spectrum's own bands, HSE06's lies 5.0931 − 4.0608 = 1.0323 eV higher. Moving all their empty levels up by that puts their least direct gap at 4.121 + 1.032 = 5.15 eV.

For an error bar both were run again on a 2×2×1 mesh. First r²SCAN, then HSE06:

```
 k-point     5 :      -0.4000    0.2500    0.0000
  band No.  band energies     occupation
    101       0.6674      2.00000
    102       0.9231      2.00000
    103       6.5706      0.00000
    104       6.6288      0.00000
 k-point     1 :       0.0000    0.0000    0.0000
  band No.  band energies     occupation
    101       0.6800      2.00000
    102       0.8637      2.00000
    103       5.0374      0.00000
    104       6.0672      0.00000
```

```
 k-point     5 :      -0.4000    0.2500    0.0000
  band No.  band energies     occupation
    101      -0.1704      2.00000
    102       0.1859      2.00000
    103       6.8135      0.00000
    104       6.8898      0.00000
 k-point     1 :       0.0000    0.0000    0.0000
  band No.  band energies     occupation
    101      -0.1139      2.00000
    102       0.1005      2.00000
    103       5.2816      0.00000
    104       6.1661      0.00000
```

Here the gaps are 5.0374 − 0.9231 = 4.114 eV and 5.2816 − 0.1859 = 5.096 eV, so the hybrid's change is +0.981 eV. HSE06's gaps on the two meshes differ by |5.0931 − 5.0957| = 0.0026 eV.

Spin–orbit coupling was left out, since no p, d or f shell of arsenic or a heavier element makes up 5% of either band edge.

#### Which transitions are allowed

A transition's oscillator strength along an axis is f = ΔE |r|² / (ħ²/2m), with r the dipole between its two states, read from VASP's file WAVEDER. It is added up over degenerate levels, for one spin. ħ²/2m is 3.810 eV Å². Here and below, physical constants are CODATA's. V1 is the highest filled band and C1 the lowest empty one. Here a transition counts as allowed if f reaches 0.05 along some axis, as forbidden if it stays under 0.001, and as weak in between. These are the lowest at the points of the further run, among those from at most the 11 highest filled bands to at most the 7 lowest empty ones, with r²SCAN+rVV10's own energies.

At Γ:

| ΔE (eV) | From | To | r² along x, y, z (Å²) | f along x | f along y | f along z | Kind |
| --- | --- | --- | --- | --- | --- | --- | --- |
| 4.121 | V1 (N p 55% and O p 40%) | C1 (N s 37%, N p 31% and H p 17%) | 0.3005, 0.1020, 0.0000 | 0.3250 | 0.1103 | 0.0000 | allowed |
| 4.304 | V2 (O p 84% and N p 13%) | C1 (N s 37%, N p 31% and H p 17%) | 0.0000, 0.0000, 0.3837 | 0.0000 | 0.0000 | 0.4335 | allowed |
| 4.323 | V3 (O p 89%) | C1 (N s 37%, N p 31% and H p 17%) | 0.0515, 0.0517, 0.0001 | 0.0585 | 0.0587 | 0.0001 | allowed |
| 4.451 | V4 (O p 73% and N p 23%) | C1 (N s 37%, N p 31% and H p 17%) | 0.0033, 0.0029, 0.0000 | 0.0038 | 0.0034 | 0.0001 | weak |
| 4.672 | V5 (N p 48% and O p 47%) | C1 (N s 37%, N p 31% and H p 17%) | 0.0125, 0.0408, 0.0000 | 0.0153 | 0.0500 | 0.0000 | allowed |
| 4.740 | V6 (O p 71% and N p 23%) | C1 (N s 37%, N p 31% and H p 17%) | 0.0000, 0.0000, 0.0017 | 0.0000 | 0.0000 | 0.0021 | weak |
| 4.854 | V7 (N p 51% and O p 44%) | C1 (N s 37%, N p 31% and H p 17%) | 0.0009, 0.2785, 0.0000 | 0.0012 | 0.3548 | 0.0000 | allowed |
| 4.881 | V8 (O p 89%) | C1 (N s 37%, N p 31% and H p 17%) | 0.0006, 0.0192, 0.0000 | 0.0007 | 0.0247 | 0.0000 | weak |
| 4.956 | V9 (O p 81% and N p 14%) | C1 (N s 37%, N p 31% and H p 17%) | 0.0000, 0.0003, 0.0031 | 0.0000 | 0.0004 | 0.0040 | weak |
| 4.974 | V10 (O p 77% and N p 19%) | C1 (N s 37%, N p 31% and H p 17%) | 0.0199, 0.0515, 0.0000 | 0.0260 | 0.0673 | 0.0000 | allowed |
| 5.001 | V11 (O p 94%) | C1 (N s 37%, N p 31% and H p 17%) | 0.0000, 0.0001, 0.0007 | 0.0000 | 0.0001 | 0.0010 | forbidden |
| 5.151 | V1 (N p 55% and O p 40%) | C2 (Li p 42% and O s 24%) | 0.0160, 0.0058, 0.0000 | 0.0216 | 0.0079 | 0.0000 | weak |

At (-0.4, 0.25, 0):

| ΔE (eV) | From | To | r² along x, y, z (Å²) | f along x | f along y | f along z | Kind |
| --- | --- | --- | --- | --- | --- | --- | --- |
| 5.597 | V1 (N p 81% and O p 13%) | C1 (N p 45%, N s 20% and H p 15%) | 0.0113, 0.0288, 0.0001 | 0.0166 | 0.0423 | 0.0002 | weak |
| 5.660 | V1 (N p 81% and O p 13%) | C2 (N p 45%, N s 21% and H p 15%) | 0.0110, 0.0116, 0.0691 | 0.0163 | 0.0172 | 0.1026 | allowed |
| 5.854 | V2 (O p 95%) | C1 (N p 45%, N s 20% and H p 15%) | 0.0017, 0.0005, 0.0015 | 0.0027 | 0.0007 | 0.0023 | weak |
| 5.916 | V2 (O p 95%) | C2 (N p 45%, N s 21% and H p 15%) | 0.0157, 0.0056, 0.0011 | 0.0244 | 0.0087 | 0.0016 | weak |
| 5.944 | V3 (O p 95%) | C1 (N p 45%, N s 20% and H p 15%) | 0.0005, 0.0013, 0.0000 | 0.0007 | 0.0021 | 0.0000 | weak |
| 6.006 | V3 (O p 95%) | C2 (N p 45%, N s 21% and H p 15%) | 0.0006, 0.0039, 0.0001 | 0.0009 | 0.0061 | 0.0001 | weak |
| 6.089 | V4 (O p 70% and N p 25%) | C1 (N p 45%, N s 20% and H p 15%) | 0.0010, 0.0047, 0.0000 | 0.0017 | 0.0075 | 0.0000 | weak |
| 6.111 | V5 (O p 68% and N p 27%) | C1 (N p 45%, N s 20% and H p 15%) | 0.0136, 0.0138, 0.0017 | 0.0218 | 0.0221 | 0.0027 | weak |
| 6.152 | V4 (O p 70% and N p 25%) | C2 (N p 45%, N s 21% and H p 15%) | 0.0059, 0.0006, 0.0452 | 0.0096 | 0.0010 | 0.0729 | allowed |
| 6.173 | V5 (O p 68% and N p 27%) | C2 (N p 45%, N s 21% and H p 15%) | 0.0019, 0.0063, 0.0014 | 0.0031 | 0.0102 | 0.0022 | weak |
| 6.186 | V6 (O p 83% and N p 13%) | C1 (N p 45%, N s 20% and H p 15%) | 0.0009, 0.0013, 0.0011 | 0.0014 | 0.0021 | 0.0018 | weak |
| 6.248 | V6 (O p 83% and N p 13%) | C2 (N p 45%, N s 21% and H p 15%) | 0.0008, 0.0015, 0.0047 | 0.0013 | 0.0024 | 0.0078 | weak |

The lowest transition, at Γ, goes from N p 55% and O p 40% to N s 37%, N p 31% and H p 17%. It is allowed, with f = 0.325 along x.

#### The spectrum

These are rows of VASP's imaginary part, every 0.1 eV and then every 0.5, on the 7×4×2 mesh, from just under the gap, before any shift.

```
  frequency dependent IMAGINARY DIELECTRIC FUNCTION (independent particle, no local field effects) density-density
     E(ev)      X         Y         Z        XY        YZ        ZX
    3.900000    0.000000    0.000000    0.000000    0.000000    0.000000    0.000000
    4.000000    0.000000    0.000000    0.000000    0.000000    0.000000    0.000000
    4.100000    0.000000    0.000000    0.000000    0.000000    0.000000    0.000000
    4.200000    0.083248    0.028648    0.000632   -0.048355   -0.000244    0.000431
    4.300000    0.198452    0.068898    0.001773   -0.115580   -0.000572    0.001015
    4.400000    0.316540    0.117278    0.100572   -0.168147    0.000175    0.001166
    4.500000    0.220309    0.096741    0.233559   -0.083162    0.002320    0.000093
    4.600000    0.243352    0.119298    0.325721   -0.076821    0.003864    0.000040
    4.700000    0.238985    0.117802    0.247564   -0.093658    0.003061    0.000053
    4.800000    0.250714    0.134946    0.254807   -0.098213    0.003300   -0.000143
    4.900000    0.378697    0.229591    0.278787   -0.147541    0.004622   -0.000061
    5.000000    0.185521    0.329839    0.303468   -0.065218    0.004522   -0.000247
    5.100000    0.185857    0.460300    0.328995   -0.059349    0.004196   -0.000023
    5.200000    0.164505    0.396331    0.294436   -0.055835    0.003465    0.000236
    5.300000    0.177777    0.405642    0.289560   -0.046266    0.002870   -0.000265
    5.400000    0.200863    0.385697    0.285867   -0.054701    0.002141    0.000944
    5.500000    0.252865    0.566049    0.428909   -0.085189    0.004058    0.001628
    5.600000    0.266345    0.386712    0.386577   -0.049467    0.001392    0.001860
    5.700000    0.315056    0.359625    0.520596   -0.059248    0.002050    0.000778
    5.800000    0.356665    0.359690    0.507819   -0.051850    0.002649   -0.000397
    5.900000    0.420470    0.394550    0.594333   -0.005232    0.003411    0.000449
    6.000000    0.451258    0.425686    0.638563    0.002335    0.003160    0.002098
    6.100000    0.550312    0.424103    0.681579   -0.051487    0.002959    0.004992
    6.200000    0.520511    0.418456    0.806556   -0.032471    0.002553    0.003355
    6.300000    0.535956    0.487400    0.884914   -0.011363    0.004131    0.000964
    6.400000    0.670382    0.638277    0.948839   -0.018532    0.004428    0.001807
    6.500000    0.721261    0.660155    1.054909   -0.009998    0.003717    0.001735
    6.600000    0.798762    0.817686    1.158830    0.038309    0.004831    0.002730
    6.700000    0.928474    0.918967    1.224463    0.035087    0.003782    0.001681
    6.800000    1.042389    1.138578    1.418151    0.051978    0.005907    0.000202
    6.900000    1.288565    1.415428    1.635871    0.093038    0.006655    0.003357
    7.000000    1.383985    1.449239    1.813515   -0.014472    0.002409    0.001730
    7.100000    1.695724    1.878758    1.921940   -0.014182    0.004858    0.000262
    7.200000    2.027245    2.257744    2.084125   -0.015664    0.009319    0.001947
    7.300000    2.439264    2.661800    2.351070   -0.071030    0.005619    0.000545
    7.400000    3.168303    3.058847    2.531043   -0.117288    0.007032   -0.003544
    7.500000    2.739820    2.983544    2.726307   -0.163509    0.005570    0.003084
    7.600000    2.825940    3.031126    2.955722   -0.111128    0.006462    0.003107
    7.700000    3.065033    3.089831    3.101014   -0.126728    0.003458    0.000626
    7.800000    3.380907    3.266176    3.344452    0.053465    0.004583   -0.004794
    7.900000    3.573313    3.442356    3.535369    0.085042    0.004227   -0.005133
    8.000000    3.367773    3.450780    3.728434    0.086228    0.003155    0.002317
    8.100000    3.389971    3.495257    3.655071    0.119135   -0.000522    0.000342
    8.200000    3.393280    3.461343    3.411727    0.066272   -0.000883    0.001219
    8.300000    3.351888    3.445386    3.462494    0.090997    0.000458    0.001789
    8.400000    3.470184    3.601738    3.526557    0.042888    0.005698   -0.001041
    8.500000    3.637469    3.664902    3.494518    0.005824    0.001306   -0.003147
    8.600000    3.622438    3.393262    3.363509    0.024159    0.009979   -0.001172
    8.700000    3.507102    3.486018    3.388912   -0.067740   -0.003471   -0.001683
    8.800000    3.259788    3.167430    3.325795   -0.028470   -0.011729   -0.003232
    8.900000    3.126272    3.101353    3.058920    0.089131   -0.004548   -0.003509
    9.000000    2.973567    3.009925    2.934403    0.136464   -0.001560    0.000183
    9.100000    2.868745    2.919860    2.943033    0.096274   -0.007600   -0.000964
    9.200000    2.728553    2.947397    2.982275    0.128021    0.002141   -0.004783
    9.300000    2.813754    2.998004    3.060156    0.175829   -0.003367   -0.004258
    9.400000    2.781823    2.742934    2.857857    0.216696   -0.005570   -0.005133
    9.500000    2.785154    2.586133    2.864062    0.201875   -0.007855   -0.001207
    9.600000    2.427064    2.412046    2.590998    0.181021   -0.007450   -0.005054
    9.700000    2.181023    2.238547    2.409660    0.128563   -0.010390   -0.002577
    9.800000    1.813019    1.803103    2.262553    0.065945   -0.012492   -0.002308
    9.900000    1.628602    1.610656    2.253846    0.128074   -0.003335   -0.005558
   10.000000    1.417231    1.568963    2.024155    0.123856   -0.007355   -0.002194
   10.100000    1.431449    1.464129    1.979447    0.230679   -0.005918   -0.004243
   10.200000    1.303271    1.210096    1.497086    0.154445   -0.004861    0.000089
   10.300000    1.133773    1.191480    1.439175    0.136058   -0.005127   -0.000791
   10.400000    0.982158    1.086084    1.430605    0.070091   -0.006767   -0.004921
   10.500000    1.043285    1.098006    1.366111    0.021533   -0.008131   -0.000956
   10.600000    0.948850    1.079956    1.260320    0.069229   -0.007134   -0.001634
   10.700000    0.976452    1.119294    1.204880    0.104370   -0.007984   -0.001905
   10.800000    1.040766    1.420435    1.161632    0.222835   -0.013631   -0.002928
   10.900000    0.969441    1.136082    1.256016    0.096983   -0.014014    0.003467
   11.000000    1.102146    1.340348    1.284746    0.195532   -0.015344    0.004202
   11.100000    1.204530    1.360944    1.401516    0.197482   -0.014990    0.006232
   11.200000    1.145574    1.247991    1.381337    0.242030   -0.011947    0.000750
   11.300000    1.250888    1.282009    1.490299    0.254072   -0.005145    0.003053
   11.400000    1.403001    1.410110    1.539492    0.267689   -0.004140   -0.000188
   11.500000    1.642396    1.749923    1.537687    0.067228   -0.012228    0.002535
   11.600000    1.891928    1.852171    1.583266    0.107259   -0.008293   -0.004267
   11.700000    2.442087    2.308190    1.672176   -0.237189   -0.011422    0.010375
   11.800000    2.399465    2.285360    1.715267   -0.153401    0.001224   -0.000577
   11.900000    2.404172    2.362632    1.785757    0.070340   -0.003520    0.000066
   12.000000    2.521814    2.467397    1.879298   -0.007181   -0.007273    0.000589
   12.100000    2.734813    2.549954    2.098619    0.054234    0.002171    0.000818
   12.200000    2.754523    2.604887    1.981223    0.043641   -0.006298    0.000424
   12.300000    2.956160    2.817604    2.020132    0.159692   -0.011727   -0.007102
   12.400000    2.829406    2.642594    2.000146   -0.020501   -0.002044    0.004882
   12.500000    2.805714    2.765372    1.948054   -0.156086    0.014053    0.003819
   12.600000    2.895660    2.724764    2.074093   -0.204260   -0.009931    0.001809
   12.700000    3.036932    2.622090    2.037138   -0.172804    0.001574   -0.004502
   12.800000    2.903640    2.596858    2.006381   -0.226824   -0.003296    0.015429
   12.900000    2.745040    2.627684    1.952409   -0.223045   -0.003900    0.002203
   13.000000    2.754564    2.665114    2.153079   -0.291442   -0.006225   -0.003167
   13.100000    2.574696    2.707786    2.401247   -0.294448    0.003599    0.005694
   13.200000    2.893774    2.839280    2.469307   -0.261636    0.019524    0.001625
   13.300000    2.780293    2.703700    2.723923   -0.157099   -0.010643    0.011413
   13.400000    2.766275    2.697127    2.718310   -0.093052    0.001985    0.003517
   13.500000    2.987127    2.820885    2.866988   -0.067324   -0.005635   -0.000171
   13.600000    3.106507    2.983111    2.950536   -0.049853    0.013100   -0.009126
   13.700000    3.395100    3.169274    2.892035   -0.036634   -0.003768   -0.006940
   13.800000    3.298340    3.092464    2.881639   -0.067279   -0.001412    0.005564
   13.900000    3.140465    3.113801    2.911275    0.038454    0.009548   -0.002535
   14.000000    3.198362    3.056589    3.007890    0.084117    0.000786   -0.002660
   14.100000    3.295311    3.012774    3.051041   -0.014910   -0.003111    0.002027
   14.500000    2.724629    2.854949    2.819523    0.159732    0.002435   -0.004604
   15.000000    2.236908    2.206458    2.661623   -0.041719    0.005654   -0.000553
   15.500000    1.773962    1.843198    1.876938   -0.011032    0.002537   -0.000532
   16.000000    1.478402    1.403700    1.541591   -0.000174   -0.001673   -0.004930
   16.500000    1.261738    1.143036    1.315514    0.038379    0.000595   -0.001199
   17.000000    1.165163    1.229730    1.155844    0.008565   -0.001828    0.003694
   17.500000    1.104417    1.068882    1.056218    0.012847    0.000031   -0.000417
   18.000000    0.919031    0.946364    0.926971    0.010772    0.001134   -0.001260
   18.500000    0.897060    0.925883    0.897545   -0.013947   -0.000433    0.000966
   19.000000    0.857530    0.836590    0.796111    0.031337    0.001608   -0.000326
   19.500000    0.789770    0.785363    0.754677   -0.005325   -0.001464    0.001260
   20.000000    0.683907    0.719256    0.718051   -0.006196   -0.001535   -0.001875
   20.500000    0.663551    0.681585    0.682740    0.005241    0.002099    0.000821
   21.000000    0.609929    0.601849    0.670516    0.016215    0.001076    0.001380
   21.500000    0.508185    0.510271    0.560749   -0.001100   -0.000232    0.000370
   22.000000    0.428113    0.442643    0.461573    0.002177    0.000621   -0.000127
   22.500000    0.389348    0.370887    0.421228    0.010266    0.001317   -0.000838
   23.000000    0.325066    0.325730    0.415476    0.001497    0.000093   -0.000523
   23.500000    0.359910    0.370211    0.374964    0.000382    0.000350    0.000699
```

Every transition under 30 eV was moved up by the 1.032 eV that brings the gap to HSE06's, with its dipole kept, and ε₁ was found again. That takes the mean static permittivity from 2.70 to 2.54, with principal values from 2.54 to 2.56.

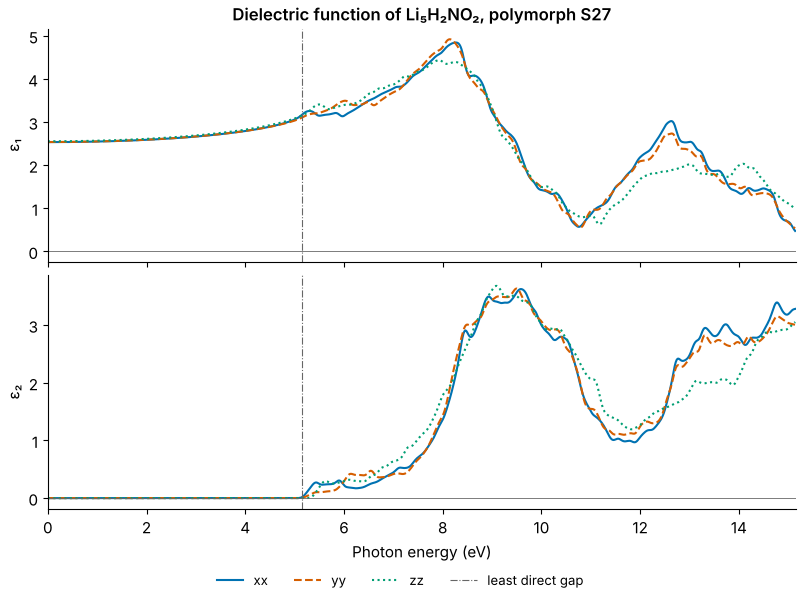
The real (top) and imaginary (bottom) diagonal parts of the dielectric tensor from independent transitions in r²SCAN+rVV10, moved up by 1.03 eV to HSE06's gap, smoothed by 0.05 eV.

The table gives the tensor that results, in the axes above, each value as a mean over 0.02 eV. The complex index is n + ik = √ε, the absorption coefficient is α = 4πk/λ, and the reflectance face on is |(√ε − 1)/(√ε + 1)|². In the table n, k and α are those of the mean of the tensor's diagonal, and R is the mean over its three principal polarisations.

| Energy (eV) | ε₁ xx | ε₁ yy | ε₁ zz | ε₁ xy | ε₁ yz | ε₂ xx | ε₂ yy | ε₂ zz | ε₂ xy | ε₂ yz | n | k | α (1/µm) | R (%) |
| --- | --- | --- | --- | --- | --- | --- | --- | --- | --- | --- | --- | --- | --- | --- |
| 0.0 | 2.54 | 2.54 | 2.56 | 0.00 | 0.00 | 0.00 | 0.00 | 0.00 | 0.00 | 0.00 | 1.595 | 0.000 | 0.00 | 5.3 |
| 0.5 | 2.54 | 2.54 | 2.56 | 0.00 | 0.00 | 0.00 | 0.00 | 0.00 | 0.00 | 0.00 | 1.596 | 0.000 | 0.00 | 5.3 |
| 1.0 | 2.55 | 2.55 | 2.57 | 0.00 | 0.00 | 0.00 | 0.00 | 0.00 | 0.00 | 0.00 | 1.599 | 0.000 | 0.00 | 5.3 |
| 1.5 | 2.57 | 2.57 | 2.59 | 0.00 | 0.00 | 0.00 | 0.00 | 0.00 | 0.00 | 0.00 | 1.604 | 0.000 | 0.00 | 5.4 |
| 2.0 | 2.59 | 2.59 | 2.61 | 0.00 | 0.00 | 0.00 | 0.00 | 0.00 | 0.00 | 0.00 | 1.612 | 0.000 | 0.00 | 5.5 |
| 2.5 | 2.62 | 2.62 | 2.65 | 0.00 | 0.00 | 0.00 | 0.00 | 0.00 | 0.00 | 0.00 | 1.622 | 0.000 | 0.00 | 5.6 |
| 3.0 | 2.67 | 2.67 | 2.69 | 0.00 | 0.00 | 0.00 | 0.00 | 0.00 | 0.00 | 0.00 | 1.635 | 0.000 | 0.00 | 5.8 |
| 3.5 | 2.72 | 2.72 | 2.75 | 0.00 | 0.00 | 0.00 | 0.00 | 0.00 | 0.00 | 0.00 | 1.653 | 0.000 | 0.00 | 6.1 |
| 4.0 | 2.79 | 2.80 | 2.83 | -0.01 | 0.00 | 0.00 | 0.00 | 0.00 | 0.00 | 0.00 | 1.675 | 0.000 | 0.00 | 6.4 |
| 4.2 | 2.83 | 2.83 | 2.86 | -0.01 | 0.00 | 0.00 | 0.00 | 0.00 | 0.00 | 0.00 | 1.686 | 0.000 | 0.00 | 6.5 |
| 4.3 | 2.85 | 2.85 | 2.88 | -0.01 | 0.00 | 0.00 | 0.00 | 0.00 | 0.00 | 0.00 | 1.691 | 0.000 | 0.00 | 6.6 |
| 4.4 | 2.87 | 2.87 | 2.91 | -0.01 | 0.00 | 0.00 | 0.00 | 0.00 | 0.00 | 0.00 | 1.698 | 0.000 | 0.00 | 6.7 |
| 4.5 | 2.89 | 2.89 | 2.93 | -0.02 | 0.00 | 0.00 | 0.00 | 0.00 | 0.00 | 0.00 | 1.704 | 0.000 | 0.00 | 6.8 |
| 4.6 | 2.92 | 2.92 | 2.96 | -0.02 | 0.00 | 0.00 | 0.00 | 0.00 | 0.00 | 0.00 | 1.712 | 0.000 | 0.00 | 6.9 |
| 4.7 | 2.95 | 2.94 | 2.98 | -0.02 | 0.00 | 0.00 | 0.00 | 0.00 | 0.00 | 0.00 | 1.720 | 0.000 | 0.00 | 7.0 |
| 4.8 | 2.98 | 2.97 | 3.01 | -0.03 | 0.00 | 0.00 | 0.00 | 0.00 | 0.00 | 0.00 | 1.728 | 0.000 | 0.00 | 7.1 |
| 4.9 | 3.01 | 3.00 | 3.05 | -0.04 | 0.00 | 0.00 | 0.00 | 0.00 | 0.00 | 0.00 | 1.738 | 0.000 | 0.00 | 7.3 |
| 5.0 | 3.06 | 3.03 | 3.08 | -0.05 | 0.00 | 0.00 | 0.00 | 0.00 | 0.00 | 0.00 | 1.749 | 0.000 | 0.00 | 7.4 |
| 5.1 | 3.12 | 3.08 | 3.13 | -0.06 | 0.00 | 0.00 | 0.00 | 0.00 | 0.00 | 0.00 | 1.763 | 0.000 | 0.00 | 7.6 |
| 5.2 | 3.23 | 3.14 | 3.18 | -0.11 | 0.00 | 0.04 | 0.02 | 0.00 | -0.03 | 0.00 | 1.784 | 0.006 | 0.29 | 7.9 |
| 5.3 | 3.27 | 3.18 | 3.25 | -0.11 | 0.00 | 0.16 | 0.06 | 0.00 | -0.09 | 0.00 | 1.798 | 0.020 | 1.09 | 8.2 |
| 5.4 | 3.23 | 3.21 | 3.38 | -0.05 | 0.00 | 0.28 | 0.10 | 0.06 | -0.15 | 0.00 | 1.810 | 0.040 | 2.19 | 8.4 |
| 5.5 | 3.13 | 3.21 | 3.42 | 0.03 | 0.00 | 0.22 | 0.09 | 0.19 | -0.09 | 0.00 | 1.804 | 0.046 | 2.56 | 8.2 |
| 5.6 | 3.17 | 3.25 | 3.37 | 0.01 | 0.00 | 0.24 | 0.11 | 0.32 | -0.08 | 0.00 | 1.808 | 0.062 | 3.50 | 8.3 |
| 5.7 | 3.18 | 3.29 | 3.28 | 0.00 | 0.00 | 0.24 | 0.12 | 0.26 | -0.09 | 0.00 | 1.804 | 0.057 | 3.28 | 8.3 |
| 5.8 | 3.21 | 3.36 | 3.34 | 0.01 | 0.00 | 0.25 | 0.13 | 0.25 | -0.10 | 0.00 | 1.818 | 0.057 | 3.37 | 8.5 |
| 5.9 | 3.20 | 3.46 | 3.37 | 0.03 | 0.00 | 0.35 | 0.19 | 0.27 | -0.13 | 0.00 | 1.830 | 0.073 | 4.39 | 8.7 |
| 6.0 | 3.14 | 3.50 | 3.40 | 0.07 | 0.00 | 0.19 | 0.28 | 0.29 | -0.07 | 0.00 | 1.831 | 0.070 | 4.23 | 8.7 |
| 6.1 | 3.22 | 3.47 | 3.41 | 0.06 | 0.00 | 0.19 | 0.44 | 0.33 | -0.06 | 0.00 | 1.837 | 0.086 | 5.34 | 8.8 |
| 6.2 | 3.28 | 3.39 | 3.42 | 0.05 | 0.00 | 0.17 | 0.38 | 0.29 | -0.06 | 0.00 | 1.835 | 0.076 | 4.81 | 8.7 |
| 6.3 | 3.35 | 3.40 | 3.47 | 0.05 | 0.00 | 0.18 | 0.41 | 0.29 | -0.05 | 0.00 | 1.848 | 0.079 | 5.05 | 8.9 |
| 6.4 | 3.43 | 3.42 | 3.55 | 0.04 | 0.00 | 0.19 | 0.39 | 0.28 | -0.05 | 0.00 | 1.863 | 0.077 | 4.96 | 9.2 |
| 6.5 | 3.50 | 3.52 | 3.69 | 0.04 | 0.00 | 0.23 | 0.44 | 0.33 | -0.07 | 0.00 | 1.892 | 0.088 | 5.80 | 9.6 |
| 6.6 | 3.54 | 3.36 | 3.68 | 0.08 | 0.00 | 0.27 | 0.43 | 0.39 | -0.06 | 0.00 | 1.880 | 0.097 | 6.46 | 9.4 |
| 6.7 | 3.62 | 3.47 | 3.80 | 0.06 | 0.00 | 0.30 | 0.35 | 0.46 | -0.05 | 0.00 | 1.908 | 0.096 | 6.54 | 9.9 |
| 6.8 | 3.67 | 3.54 | 3.75 | 0.09 | 0.00 | 0.36 | 0.37 | 0.55 | -0.06 | 0.00 | 1.914 | 0.111 | 7.63 | 10.0 |
| 6.9 | 3.73 | 3.63 | 3.85 | 0.10 | 0.00 | 0.41 | 0.38 | 0.60 | -0.01 | 0.00 | 1.937 | 0.120 | 8.36 | 10.3 |
| 7.0 | 3.78 | 3.69 | 3.85 | 0.08 | 0.00 | 0.44 | 0.42 | 0.65 | 0.00 | 0.00 | 1.947 | 0.129 | 9.16 | 10.5 |
| 7.1 | 3.83 | 3.74 | 3.94 | 0.03 | 0.00 | 0.55 | 0.44 | 0.67 | -0.03 | 0.00 | 1.964 | 0.141 | 10.13 | 10.8 |
| 7.2 | 3.84 | 3.84 | 4.06 | 0.08 | 0.00 | 0.51 | 0.41 | 0.72 | -0.04 | 0.00 | 1.984 | 0.137 | 10.03 | 11.1 |
| 7.3 | 3.94 | 4.00 | 4.03 | 0.09 | 0.00 | 0.53 | 0.46 | 0.94 | -0.01 | 0.00 | 2.005 | 0.160 | 11.84 | 11.5 |
| 7.4 | 4.09 | 4.14 | 4.11 | 0.07 | 0.00 | 0.61 | 0.57 | 0.91 | -0.02 | 0.00 | 2.036 | 0.170 | 12.78 | 11.9 |
| 7.5 | 4.13 | 4.20 | 4.17 | 0.09 | 0.00 | 0.71 | 0.68 | 1.03 | -0.01 | 0.00 | 2.051 | 0.196 | 14.93 | 12.3 |
| 7.6 | 4.23 | 4.34 | 4.21 | 0.11 | 0.00 | 0.77 | 0.75 | 1.11 | 0.02 | 0.00 | 2.075 | 0.210 | 16.20 | 12.6 |
| 7.7 | 4.35 | 4.45 | 4.28 | 0.07 | 0.00 | 0.88 | 0.87 | 1.19 | 0.03 | 0.00 | 2.101 | 0.233 | 18.21 | 13.1 |
| 7.8 | 4.44 | 4.58 | 4.39 | 0.06 | 0.00 | 1.00 | 1.07 | 1.38 | 0.05 | 0.01 | 2.131 | 0.270 | 21.33 | 13.7 |
| 7.9 | 4.57 | 4.68 | 4.45 | 0.04 | 0.00 | 1.21 | 1.27 | 1.55 | 0.06 | 0.01 | 2.159 | 0.311 | 24.89 | 14.3 |
| 8.0 | 4.62 | 4.72 | 4.41 | -0.03 | 0.00 | 1.34 | 1.40 | 1.82 | 0.00 | 0.00 | 2.169 | 0.351 | 28.46 | 14.7 |
| 8.1 | 4.78 | 4.94 | 4.34 | 0.02 | 0.00 | 1.61 | 1.71 | 1.88 | -0.04 | 0.00 | 2.200 | 0.394 | 32.31 | 15.4 |
| 8.2 | 4.86 | 4.91 | 4.40 | 0.01 | 0.00 | 1.90 | 2.16 | 2.02 | 0.00 | 0.01 | 2.221 | 0.457 | 37.95 | 16.1 |
| 8.3 | 4.87 | 4.78 | 4.40 | -0.01 | -0.01 | 2.26 | 2.53 | 2.28 | -0.05 | 0.01 | 2.227 | 0.529 | 44.50 | 16.7 |
| 8.4 | 4.72 | 4.58 | 4.31 | -0.01 | 0.00 | 2.81 | 2.86 | 2.47 | -0.03 | 0.00 | 2.216 | 0.612 | 52.08 | 17.3 |
| 8.5 | 4.02 | 4.09 | 4.24 | 0.05 | -0.01 | 2.86 | 3.03 | 2.69 | -0.18 | 0.01 | 2.136 | 0.669 | 57.68 | 16.9 |
| 8.6 | 4.09 | 3.97 | 4.15 | 0.13 | 0.00 | 2.78 | 2.98 | 2.86 | -0.11 | 0.00 | 2.127 | 0.675 | 58.85 | 16.9 |
| 8.7 | 4.06 | 3.80 | 3.94 | 0.17 | -0.01 | 3.00 | 3.10 | 3.14 | -0.13 | 0.01 | 2.113 | 0.729 | 64.29 | 17.3 |
| 8.8 | 3.93 | 3.77 | 3.85 | 0.28 | -0.01 | 3.26 | 3.15 | 3.20 | 0.00 | 0.00 | 2.105 | 0.761 | 67.89 | 17.6 |
| 8.9 | 3.60 | 3.55 | 3.60 | 0.18 | -0.01 | 3.52 | 3.41 | 3.49 | 0.08 | 0.01 | 2.070 | 0.838 | 75.60 | 18.2 |
| 9.0 | 3.18 | 3.30 | 3.38 | 0.14 | -0.01 | 3.40 | 3.41 | 3.58 | 0.08 | 0.00 | 2.008 | 0.863 | 78.69 | 18.0 |
| 9.1 | 3.04 | 3.08 | 2.97 | 0.11 | -0.01 | 3.44 | 3.52 | 3.71 | 0.10 | 0.00 | 1.963 | 0.906 | 83.57 | 18.2 |
| 9.2 | 2.92 | 2.86 | 2.61 | 0.06 | -0.01 | 3.36 | 3.48 | 3.54 | 0.07 | 0.00 | 1.903 | 0.910 | 84.83 | 17.8 |
| 9.3 | 2.74 | 2.68 | 2.58 | 0.08 | -0.01 | 3.36 | 3.50 | 3.53 | 0.09 | 0.00 | 1.875 | 0.923 | 87.03 | 17.8 |
| 9.4 | 2.68 | 2.62 | 2.44 | 0.04 | 0.00 | 3.44 | 3.55 | 3.52 | 0.05 | 0.00 | 1.862 | 0.941 | 89.67 | 18.0 |
| 9.5 | 2.53 | 2.33 | 2.24 | 0.04 | -0.01 | 3.59 | 3.67 | 3.52 | 0.02 | 0.01 | 1.826 | 0.984 | 94.73 | 18.4 |
| 9.6 | 2.18 | 1.95 | 2.03 | 0.06 | -0.01 | 3.63 | 3.46 | 3.38 | 0.02 | 0.01 | 1.748 | 0.999 | 97.19 | 18.2 |
| 9.7 | 1.85 | 1.91 | 1.87 | 0.03 | -0.01 | 3.56 | 3.43 | 3.38 | -0.02 | 0.00 | 1.704 | 1.013 | 99.62 | 18.3 |
| 9.8 | 1.66 | 1.60 | 1.69 | 0.19 | -0.01 | 3.28 | 3.26 | 3.37 | -0.07 | -0.01 | 1.634 | 1.010 | 100.36 | 17.9 |
| 9.9 | 1.48 | 1.61 | 1.57 | 0.23 | -0.01 | 3.25 | 3.17 | 3.15 | 0.08 | -0.01 | 1.598 | 0.999 | 100.26 | 17.5 |
| 10.0 | 1.44 | 1.46 | 1.45 | 0.16 | -0.01 | 2.98 | 3.07 | 3.02 | 0.15 | 0.00 | 1.550 | 0.975 | 98.82 | 16.8 |
| 10.1 | 1.40 | 1.38 | 1.52 | 0.12 | -0.01 | 2.87 | 2.92 | 2.90 | 0.11 | -0.01 | 1.527 | 0.947 | 96.96 | 16.1 |
| 10.2 | 1.30 | 1.38 | 1.45 | 0.13 | 0.00 | 2.78 | 2.85 | 2.93 | 0.12 | 0.00 | 1.508 | 0.947 | 97.90 | 16.1 |
| 10.3 | 1.39 | 1.25 | 1.39 | 0.15 | -0.01 | 2.72 | 2.93 | 2.85 | 0.14 | 0.00 | 1.496 | 0.947 | 98.87 | 16.0 |
| 10.4 | 1.22 | 0.97 | 1.13 | 0.10 | -0.01 | 2.84 | 2.86 | 2.98 | 0.23 | 0.00 | 1.450 | 0.997 | 105.13 | 17.1 |
| 10.5 | 1.03 | 0.90 | 1.08 | 0.06 | -0.01 | 2.74 | 2.55 | 2.75 | 0.17 | -0.01 | 1.391 | 0.964 | 102.60 | 16.3 |
| 10.6 | 0.68 | 0.79 | 0.94 | 0.00 | -0.01 | 2.60 | 2.56 | 2.58 | 0.19 | -0.01 | 1.324 | 0.975 | 104.71 | 16.6 |
| 10.7 | 0.61 | 0.64 | 0.84 | -0.01 | -0.01 | 2.32 | 2.29 | 2.52 | 0.12 | -0.01 | 1.259 | 0.943 | 102.32 | 16.0 |
| 10.8 | 0.58 | 0.52 | 0.82 | -0.03 | 0.00 | 1.88 | 1.96 | 2.37 | 0.10 | -0.01 | 1.184 | 0.873 | 95.58 | 14.5 |
| 10.9 | 0.74 | 0.78 | 0.85 | 0.05 | 0.00 | 1.64 | 1.55 | 2.11 | 0.10 | -0.01 | 1.167 | 0.756 | 83.48 | 11.3 |
| 11.0 | 0.82 | 0.97 | 0.83 | 0.02 | 0.00 | 1.50 | 1.51 | 2.00 | 0.14 | -0.01 | 1.175 | 0.711 | 79.28 | 10.2 |
| 11.1 | 1.01 | 0.95 | 0.70 | 0.05 | 0.00 | 1.43 | 1.54 | 2.14 | 0.19 | -0.01 | 1.186 | 0.719 | 80.92 | 10.4 |
| 11.2 | 1.06 | 0.96 | 0.55 | -0.07 | 0.00 | 1.35 | 1.38 | 1.70 | 0.18 | 0.00 | 1.132 | 0.651 | 73.92 | 9.1 |
| 11.3 | 1.10 | 1.21 | 0.84 | -0.07 | 0.00 | 1.21 | 1.18 | 1.48 | 0.15 | 0.00 | 1.165 | 0.554 | 63.49 | 6.9 |
| 11.4 | 1.26 | 1.27 | 1.02 | -0.07 | 0.00 | 1.01 | 1.17 | 1.41 | 0.06 | -0.01 | 1.196 | 0.500 | 57.75 | 5.8 |
| 11.5 | 1.52 | 1.49 | 1.11 | -0.06 | -0.01 | 1.02 | 1.10 | 1.37 | 0.03 | -0.01 | 1.260 | 0.462 | 53.82 | 5.5 |
| 11.6 | 1.55 | 1.57 | 1.14 | 0.03 | 0.00 | 1.04 | 1.12 | 1.32 | 0.02 | -0.01 | 1.276 | 0.455 | 53.46 | 5.5 |
| 11.7 | 1.73 | 1.72 | 1.27 | 0.03 | 0.00 | 0.98 | 1.10 | 1.24 | 0.10 | -0.01 | 1.323 | 0.418 | 49.58 | 5.2 |
| 11.8 | 1.85 | 1.86 | 1.40 | 0.01 | 0.00 | 1.02 | 1.12 | 1.20 | 0.13 | -0.01 | 1.366 | 0.406 | 48.60 | 5.3 |
| 11.9 | 2.02 | 1.99 | 1.58 | 0.02 | 0.00 | 0.95 | 1.09 | 1.23 | 0.09 | -0.01 | 1.417 | 0.384 | 46.31 | 5.5 |
| 12.0 | 2.20 | 2.13 | 1.68 | 0.06 | 0.00 | 1.08 | 1.29 | 1.24 | 0.17 | -0.01 | 1.474 | 0.408 | 49.66 | 6.3 |
| 12.1 | 2.29 | 2.13 | 1.76 | 0.01 | 0.00 | 1.14 | 1.31 | 1.34 | 0.21 | -0.02 | 1.497 | 0.423 | 51.84 | 6.8 |
| 12.2 | 2.33 | 2.11 | 1.76 | -0.04 | 0.01 | 1.19 | 1.30 | 1.38 | 0.25 | -0.01 | 1.500 | 0.430 | 53.22 | 6.9 |
| 12.3 | 2.54 | 2.27 | 1.82 | -0.08 | 0.01 | 1.23 | 1.31 | 1.55 | 0.24 | 0.00 | 1.550 | 0.440 | 54.80 | 7.6 |
| 12.4 | 2.70 | 2.49 | 1.84 | -0.17 | 0.01 | 1.32 | 1.35 | 1.49 | 0.25 | -0.01 | 1.592 | 0.435 | 54.73 | 8.1 |
| 12.5 | 2.94 | 2.75 | 1.82 | -0.30 | 0.00 | 1.50 | 1.60 | 1.58 | 0.15 | 0.00 | 1.650 | 0.472 | 59.80 | 9.2 |
| 12.6 | 2.98 | 2.68 | 1.86 | -0.30 | 0.00 | 1.86 | 1.86 | 1.60 | 0.16 | -0.01 | 1.670 | 0.532 | 67.89 | 10.0 |
| 12.7 | 3.01 | 2.75 | 1.90 | -0.45 | 0.01 | 2.39 | 2.30 | 1.65 | -0.16 | -0.01 | 1.713 | 0.618 | 79.56 | 11.5 |
| 12.8 | 2.51 | 2.33 | 1.96 | -0.10 | 0.01 | 2.38 | 2.28 | 1.66 | -0.10 | 0.00 | 1.637 | 0.643 | 83.44 | 11.1 |
| 12.9 | 2.54 | 2.43 | 1.95 | -0.01 | 0.00 | 2.41 | 2.35 | 1.69 | 0.03 | 0.00 | 1.653 | 0.651 | 85.05 | 11.3 |
| 13.0 | 2.57 | 2.37 | 2.02 | -0.11 | 0.00 | 2.45 | 2.43 | 1.87 | 0.02 | -0.01 | 1.666 | 0.676 | 89.08 | 11.9 |
| 13.1 | 2.46 | 2.24 | 1.99 | -0.05 | 0.01 | 2.75 | 2.59 | 2.09 | 0.09 | 0.00 | 1.668 | 0.743 | 98.59 | 13.0 |
| 13.2 | 2.32 | 2.25 | 1.80 | -0.09 | 0.00 | 2.61 | 2.45 | 1.99 | 0.06 | 0.00 | 1.626 | 0.722 | 96.63 | 12.3 |
| 13.3 | 2.08 | 1.98 | 1.80 | -0.24 | 0.00 | 3.02 | 2.96 | 1.97 | 0.31 | -0.01 | 1.619 | 0.818 | 110.25 | 13.9 |
| 13.4 | 1.88 | 1.75 | 1.78 | -0.33 | 0.02 | 2.91 | 2.69 | 1.99 | -0.02 | -0.01 | 1.567 | 0.807 | 109.66 | 13.5 |
| 13.5 | 1.88 | 1.83 | 1.73 | -0.31 | 0.01 | 2.79 | 2.68 | 1.99 | -0.10 | 0.01 | 1.564 | 0.795 | 108.77 | 13.2 |
| 13.6 | 1.90 | 1.68 | 1.85 | -0.26 | -0.01 | 2.85 | 2.76 | 2.05 | -0.17 | 0.00 | 1.571 | 0.813 | 112.03 | 13.6 |
| 13.7 | 1.73 | 1.55 | 1.74 | -0.15 | 0.01 | 3.01 | 2.67 | 2.07 | -0.22 | 0.00 | 1.542 | 0.838 | 116.31 | 13.9 |
| 13.8 | 1.43 | 1.53 | 1.70 | -0.17 | 0.00 | 2.95 | 2.64 | 2.03 | -0.19 | 0.00 | 1.505 | 0.843 | 117.95 | 13.8 |
| 13.9 | 1.40 | 1.55 | 1.88 | -0.14 | 0.00 | 2.87 | 2.70 | 1.94 | -0.17 | 0.00 | 1.514 | 0.826 | 116.32 | 13.6 |
| 14.0 | 1.30 | 1.41 | 1.98 | -0.01 | 0.01 | 2.82 | 2.73 | 2.14 | -0.33 | -0.01 | 1.511 | 0.848 | 120.35 | 14.1 |
| 14.1 | 1.32 | 1.52 | 2.09 | 0.01 | 0.01 | 2.64 | 2.62 | 2.32 | -0.25 | 0.01 | 1.526 | 0.828 | 118.28 | 13.8 |
| 14.2 | 1.53 | 1.39 | 1.91 | 0.12 | 0.01 | 2.71 | 2.89 | 2.47 | -0.25 | 0.02 | 1.540 | 0.874 | 125.80 | 14.7 |
| 14.3 | 1.39 | 1.31 | 1.99 | 0.12 | -0.02 | 2.75 | 2.64 | 2.56 | -0.15 | 0.00 | 1.524 | 0.870 | 126.14 | 14.7 |
| 14.4 | 1.43 | 1.34 | 1.73 | 0.18 | 0.01 | 2.80 | 2.71 | 2.77 | -0.15 | 0.00 | 1.523 | 0.906 | 132.29 | 15.3 |
| 14.5 | 1.51 | 1.37 | 1.67 | 0.17 | 0.00 | 2.90 | 2.81 | 2.86 | -0.14 | 0.00 | 1.541 | 0.927 | 136.23 | 15.8 |
| 14.6 | 1.43 | 1.38 | 1.49 | 0.11 | 0.01 | 3.05 | 2.89 | 2.90 | 0.00 | 0.00 | 1.535 | 0.960 | 142.00 | 16.4 |
| 14.7 | 1.34 | 1.28 | 1.40 | 0.11 | 0.00 | 3.28 | 3.09 | 2.82 | -0.05 | -0.01 | 1.531 | 1.001 | 149.11 | 17.3 |
| 14.8 | 0.84 | 0.94 | 1.25 | 0.12 | 0.00 | 3.42 | 3.19 | 2.90 | -0.04 | 0.00 | 1.474 | 1.076 | 161.45 | 19.0 |
| 14.9 | 0.73 | 0.81 | 1.17 | 0.17 | 0.01 | 3.23 | 3.12 | 2.96 | 0.01 | 0.00 | 1.438 | 1.080 | 163.04 | 19.2 |
| 15.0 | 0.71 | 0.69 | 1.15 | 0.11 | 0.00 | 3.13 | 3.01 | 2.93 | 0.03 | 0.00 | 1.414 | 1.070 | 162.70 | 19.0 |
| 15.1 | 0.52 | 0.56 | 1.03 | 0.12 | 0.00 | 3.28 | 3.00 | 3.01 | -0.06 | -0.01 | 1.393 | 1.112 | 170.20 | 20.1 |
| 15.5 | -0.05 | 0.19 | 0.41 | 0.02 | 0.00 | 2.78 | 2.83 | 2.91 | 0.25 | 0.01 | 1.231 | 1.154 | 181.32 | 22.0 |
| 16.0 | -0.31 | -0.34 | -0.11 | -0.09 | 0.00 | 2.24 | 2.20 | 2.69 | -0.01 | 0.01 | 1.034 | 1.150 | 186.57 | 24.4 |
| 16.5 | -0.38 | -0.33 | -0.49 | -0.02 | 0.01 | 1.81 | 1.83 | 1.93 | 0.01 | 0.00 | 0.867 | 1.072 | 179.24 | 25.2 |
| 17.0 | -0.40 | -0.36 | -0.42 | -0.04 | 0.00 | 1.59 | 1.53 | 1.66 | -0.01 | 0.00 | 0.790 | 1.009 | 173.80 | 25.1 |
| 17.5 | -0.11 | -0.17 | -0.10 | 0.00 | 0.00 | 1.22 | 1.20 | 1.33 | 0.05 | 0.00 | 0.751 | 0.832 | 147.55 | 20.1 |
| 18.0 | -0.09 | 0.06 | -0.11 | -0.03 | 0.00 | 1.12 | 1.21 | 1.16 | -0.01 | 0.00 | 0.747 | 0.779 | 142.11 | 18.4 |
| 18.5 | 0.10 | 0.02 | -0.02 | 0.03 | 0.00 | 1.07 | 1.09 | 1.06 | 0.00 | 0.00 | 0.744 | 0.721 | 135.28 | 16.5 |
| 19.0 | 0.07 | 0.06 | 0.04 | 0.00 | 0.00 | 0.89 | 0.92 | 0.93 | 0.00 | 0.00 | 0.697 | 0.656 | 126.29 | 15.8 |
| 19.5 | 0.03 | 0.11 | 0.13 | -0.03 | 0.00 | 0.90 | 0.91 | 0.89 | 0.01 | 0.00 | 0.707 | 0.639 | 126.21 | 14.9 |
| 20.0 | 0.11 | 0.08 | 0.14 | -0.01 | 0.00 | 0.85 | 0.88 | 0.82 | 0.01 | 0.00 | 0.696 | 0.612 | 124.01 | 14.3 |
| 20.5 | 0.06 | 0.09 | 0.14 | -0.01 | 0.00 | 0.81 | 0.81 | 0.76 | -0.01 | 0.00 | 0.668 | 0.593 | 123.25 | 14.7 |
| 21.0 | 0.10 | 0.13 | 0.18 | -0.01 | 0.00 | 0.68 | 0.71 | 0.72 | 0.00 | 0.00 | 0.652 | 0.539 | 114.63 | 13.7 |
| 21.5 | 0.17 | 0.18 | 0.19 | -0.01 | 0.00 | 0.66 | 0.67 | 0.68 | 0.00 | 0.00 | 0.659 | 0.506 | 110.27 | 12.4 |
| 22.0 | 0.15 | 0.17 | 0.19 | -0.01 | 0.00 | 0.60 | 0.59 | 0.65 | 0.01 | 0.00 | 0.634 | 0.485 | 108.07 | 12.7 |
| 22.5 | 0.17 | 0.16 | 0.19 | -0.01 | 0.00 | 0.51 | 0.52 | 0.56 | 0.00 | 0.00 | 0.604 | 0.436 | 99.47 | 12.6 |
| 23.0 | 0.21 | 0.23 | 0.22 | -0.01 | 0.00 | 0.44 | 0.44 | 0.46 | 0.00 | 0.00 | 0.599 | 0.372 | 86.79 | 11.1 |
| 23.5 | 0.26 | 0.26 | 0.27 | -0.02 | 0.00 | 0.39 | 0.37 | 0.42 | 0.01 | 0.00 | 0.605 | 0.322 | 76.78 | 9.7 |
| 24.0 | 0.35 | 0.35 | 0.34 | -0.02 | 0.00 | 0.32 | 0.32 | 0.40 | 0.00 | 0.00 | 0.647 | 0.268 | 65.28 | 7.1 |
| 24.5 | 0.41 | 0.42 | 0.36 | 0.00 | 0.00 | 0.35 | 0.36 | 0.38 | -0.01 | 0.00 | 0.684 | 0.267 | 66.20 | 5.9 |
| 25.0 | 0.45 | 0.42 | 0.37 | 0.01 | 0.00 | 0.36 | 0.37 | 0.37 | 0.00 | 0.00 | 0.695 | 0.264 | 66.97 | 5.6 |

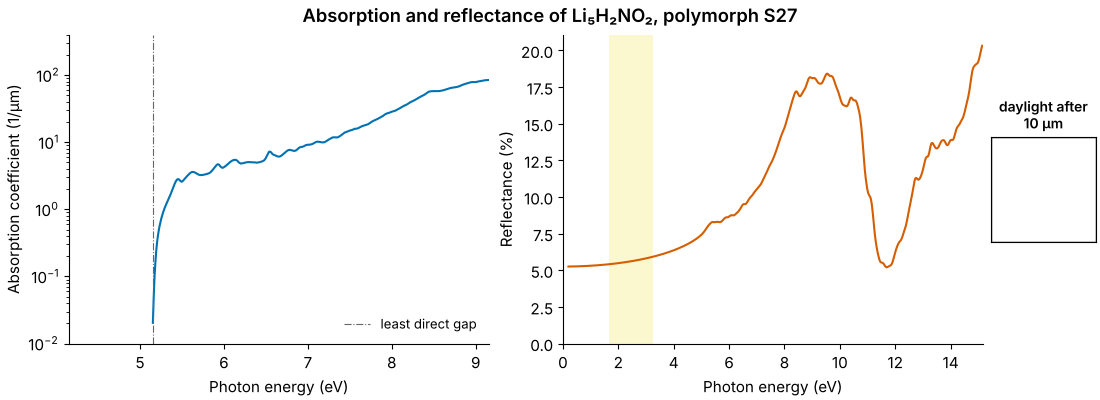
The absorption coefficient of the mean permittivity (left), and the reflectance face on as a mean over polarisations, smoothed by 0.05 eV (middle), moved up by 1.03 eV to HSE06's gap. Yellow marks the visible range. The square is the colour of daylight after 10 µm of the crystal, with no loss to reflection.

Daylight that has passed 10 µm of the crystal has the CIELAB coordinates L* 100, a* 0, b* 0, which is colourless. With no shift it has L* 100, a* 0, b* 0, which is colourless. Daylight and the eye are the CIE's standards, D65 and the observer of 1931.

These are the most prominent peaks of the mean ε₂ between bands below 15 eV, after smoothing by 0.1 eV. The shares are those of the transitions within 0.25 eV of each, by the shells on which they start and end.

| Energy (eV) | ε₂ | Largest shares |
| --- | --- | --- |
| 9.50 | 3.53 | O p → O p 24%, O p → Li p 14% and O p → N p 13% |

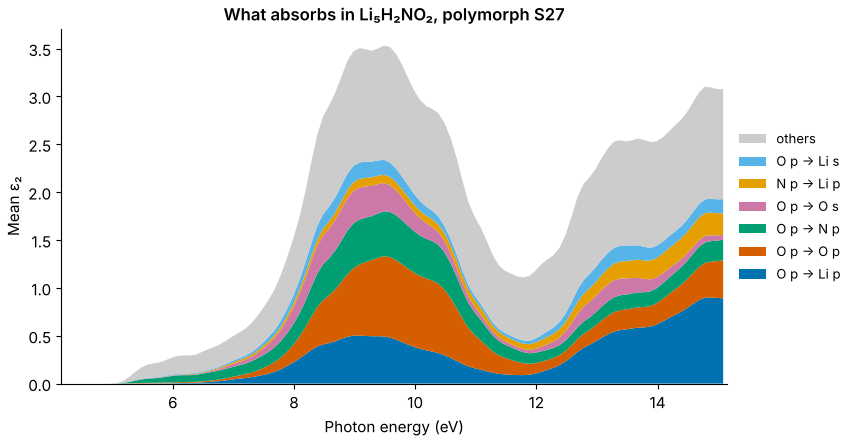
The mean ε₂, moved up by 1.03 eV to HSE06's gap, smoothed by 0.1 eV and split by the shells on which its transitions start and end. The shares are those at the coarser mesh's points, by the states' weights in the atoms' spheres.

#### Energy loss and films

A fast electron loses energy in proportion to −Im(1/ε), which peaks at a plasmon, where ε₁ passes through zero. A peak at which ε₁ stays far from zero comes from transitions between bands, and the main plasmon can lie above the range shown. Local fields, which are left out, move such peaks, and transitions above 30 eV count here only by their static part.

A free-standing film of thickness d passes the share |(1 − r²) e^(iδ) / (1 − r² e^(2iδ))|² of the light, with r = (√ε − 1)/(√ε + 1) and δ = 2π √ε d/λ. The table gives it in %, for the mean permittivity.

| Wavelength (nm) | 50 nm | 200 nm | 1000 nm |
| --- | --- | --- | --- |
| 193 | 74.4 | 31.7 | 0.5 |
| 248 | 81.9 | 91.0 | 96.5 |
| 355 | 78.7 | 95.4 | 84.3 |
| 405 | 80.6 | 81.3 | 98.2 |
| 486 | 84.0 | 83.9 | 84.7 |
| 589 | 87.6 | 97.9 | 80.3 |
| 656 | 89.4 | 99.9 | 98.1 |
| 1064 | 95.3 | 82.3 | 100.0 |
| 1550 | 97.7 | 82.1 | 99.1 |
| 2500 | 99.1 | 89.2 | 87.9 |

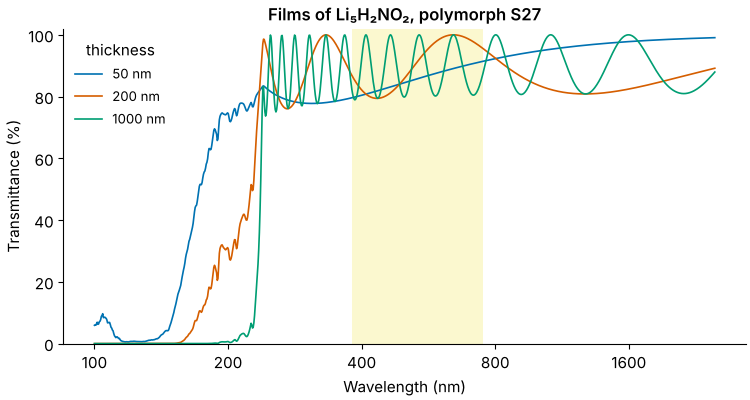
The transmittance of free-standing films of fine grains, with their interference fringes, moved up by 1.03 eV to HSE06's gap. Yellow marks the visible range.

#### Refractive index

Under the gap the principal indices are the roots of the tensor's eigenvalues, and the birefringence is the greatest less the least. The lattice's part, which lowers the index in the infrared, is left out.

| Wavelength (nm) | Least | Middle | Greatest | Mean | Birefringence |
| --- | --- | --- | --- | --- | --- |
| 248 | 1.732 | 1.756 | 1.759 | 1.749 | 0.027 |
| 355 | 1.648 | 1.651 | 1.658 | 1.652 | 0.010 |
| 405 | 1.634 | 1.635 | 1.642 | 1.637 | 0.008 |
| 486 | 1.621 | 1.621 | 1.628 | 1.623 | 0.007 |
| 589 | 1.611 | 1.612 | 1.618 | 1.614 | 0.007 |
| 656 | 1.607 | 1.608 | 1.614 | 1.610 | 0.007 |
| 1064 | 1.598 | 1.599 | 1.604 | 1.600 | 0.007 |
| 1550 | 1.595 | 1.596 | 1.601 | 1.597 | 0.006 |
| 2500 | 1.593 | 1.595 | 1.600 | 1.596 | 0.006 |
| 5000 | 1.592 | 1.594 | 1.599 | 1.595 | 0.006 |

The Abbe number is (n₅₈₉ − 1)/(n₄₈₆ − n₆₅₆) = 0.6138/0.01336 = 46. Infrared phonons and excitons, which are missing, would both lower it.

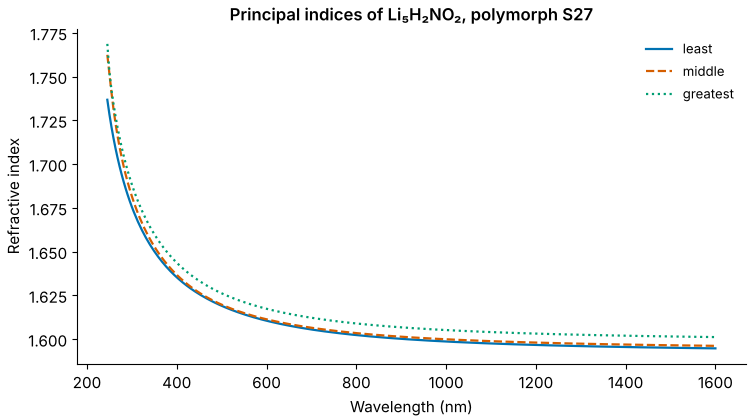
The three principal refractive indices where the crystal doesn't absorb by direct transitions, moved up by 1.03 eV to HSE06's gap. The lattice's part is left out.

Up to 3.87 eV the mean permittivity fits Sellmeier's form n² = 1.5813 + 0.9625 λ²/(λ² − 0.02047), with λ in µm, and misses by 9.8e-05 as a root mean square. From it come the group index, n − λ dn/dλ, and the dispersion of the group velocity, λ³/(2πc²) d²n/dλ². The lattice's part, which turns the dispersion negative in the infrared, is left out.

| Wavelength (nm) | Index | Group index | Dispersion (fs²/mm) |
| --- | --- | --- | --- |
| 355 | 1.652 | 1.787 | 313 |
| 405 | 1.637 | 1.733 | 241 |
| 486 | 1.623 | 1.685 | 177 |
| 589 | 1.614 | 1.653 | 134 |
| 656 | 1.610 | 1.641 | 116 |
| 1064 | 1.600 | 1.612 | 65 |
| 1550 | 1.598 | 1.603 | 43 |
| 2500 | 1.596 | 1.598 | 27 |

#### Excitons

The gap is indirect, so this is the exciton between the two band edges, and not the one that light makes directly. The band structure's run gave the edges' curvatures along x, y and z, as inverse masses in units of the free electron's: 0.357, 0.378, 0.010 for holes and 1.564, 1.564, 0.273 for electrons. Their means are 0.248 and 1.134, so the reduced mass is μ = 1/(0.248 + 1.134) = 0.724. With the electronic permittivity ε = 2.54, the hydrogen model binds an exciton by 13.606 eV × μ/ε² = 1522 meV, at a radius of 0.529 Å × ε/μ = 1.9 Å. That radius is under 8 Å, the least at which the model is trusted here, so the number only says that the exciton is tightly bound.

#### Error bars

Each value was found again from the coarser mesh's spectrum, and with the gap raised by its own error bar. Its error bar is the root of the sum of the two changes' squares. That covers the sampling of the Brillouin zone alone. The last column has each value with r²SCAN+rVV10's own gap, and so shows how much it hangs on the functional. Neither covers excitons, local fields or the lattice's motion.

|  | Finer mesh | Coarser mesh | Gap raised by its error bar | ± | With no shift |
| --- | --- | --- | --- | --- | --- |
| Mean electronic permittivity after the shift | 2.544 | 2.551 | 2.543 | 0.007 | 2.697 |
| Least principal permittivity | 2.535 | 2.537 | 2.535 | 0.002 | 2.688 |
| Greatest principal permittivity | 2.556 | 2.570 | 2.555 | 0.014 | 2.712 |
| Mean index at 589 nm | 1.6138 | 1.6160 | 1.6136 | 0.0022 | 1.6689 |
| Birefringence at 589 nm without local fields | 0.0069 | 0.0109 | 0.0069 | 0.0040 | 0.0091 |
| Abbe number | 45.9 | 46.1 | 46.0 | 0.2 | 34.3 |
| Energy at which absorption first reaches 1 per µm (eV) | 5.288 | 5.350 | 5.291 | 0.062 | 4.288 |
| Absorption 0.5 eV above the least direct gap (1/µm) | 3.54 | 3.93 | 3.55 | 0.39 | 2.87 |
| Absorption 1 eV above the least direct gap (1/µm) | 5.36 | 4.53 | 5.37 | 0.83 | 4.47 |
| Reflectance at 589 nm (%) | 5.51 | 5.54 | 5.51 | 0.03 | 6.28 |

The error bar of HSE06's gaps is the 0.0026 eV between its two meshes, and covers the mesh alone.

#### Limits

The least gap is 0.06 eV under the least direct one, and absorption between the two, which needs a phonon, is left out.

The shift rests on HSE06. Another hybrid can give another gap, which the error bars don't cover.

The exciton's radius is too small for the hydrogen model, so its binding is only a rough size.

Local fields differ between the axes, so they can change the birefringence by far more than its error bar here. A self-consistent response to a field includes them, and this spectrum doesn't.



Further known sources of error: the limited number of empty bands.

## Carrier masses of Li5H2NO2 (S27)

The bands are VASP's, in r²SCAN, with a Hubbard U where the polymorph has one.

The values are those of state S27, which stands for the polymorph.

### The bands

The cell, in Å, is the one relaxed in r²SCAN+rVV10, with 60 atoms. Tensors below are in its Cartesian frame, directions in square brackets are the nearest short multiples of its vectors, within 8°, and k-points are fractions of its reciprocal vectors.

```
    4.6359    -0.0010    -0.0008
    2.2711     6.9648     0.0001
    0.0002     0.0088    14.4465
```

The density was found in r²SCAN without spin–orbit coupling, in VASP, with plane waves to 500 eV on a 6×4×2 mesh. rVV10, which serves the forces, is left out.

VASP printed these iterations, with the energy, its change and the residuals:

```
       N       E                     dE             d eps       ncg     rms          rms(c)
DAV:   1    -0.376772785450E+03   -0.37677E+03   -0.57690E+00 11656   0.156E+01    0.492E+00
DAV:   2    -0.376799382337E+03   -0.26597E-01   -0.10373E+00 11240   0.436E+00    0.342E+00
DAV:   3    -0.376711191487E+03    0.88191E-01   -0.10567E-01 13128   0.318E+00    0.550E-01
DAV:   4    -0.376707988449E+03    0.32030E-02   -0.63490E-02 11064   0.883E-01    0.364E-01
DAV:   5    -0.376700968626E+03    0.70198E-02   -0.12360E-02 12776   0.473E-01    0.231E-01
DAV:   6    -0.376700880951E+03    0.87675E-04   -0.15729E-03 12848   0.232E-01    0.135E-01
DAV:   7    -0.376698716160E+03    0.21648E-02   -0.16305E-03 13336   0.472E-01    0.658E-02
DAV:   8    -0.376698956298E+03   -0.24014E-03   -0.16770E-03 12288   0.158E-01    0.285E-02
DAV:   9    -0.376698948148E+03    0.81495E-05   -0.11559E-04  9192   0.389E-02
   1 F= -.37669895E+03 E0= -.37669895E+03  d E =-.234784E-15
```

Transport needs the bands' slopes within a few kT of each edge, which a uniform mesh smooths over where a valley is narrow. So the levels were found on a 10×6×4 mesh, and its spacing was then halved, up to three times, wherever a band bends sharply near an edge. That gave 150 distinct k-points, 124 of them on the uniform mesh. 18 valence and 4 conduction bands come within 1.2 eV of the edges, and BoltzTraP2 fitted each by a Fourier series that reaches 107 Å in real space. The density, the levels and the fit took 3071 s on 16 CPUs (AMD EPYC).

These are the levels in eV that VASP returned at those k-points, beginning with the nearest to either edge. V1 is the highest valence level and C1 the lowest conduction level.

| k | V3 | V2 | V1 | C1 | C2 | C3 |
| --- | --- | --- | --- | --- | --- | --- |
| (0, 0, 0) | 0.6594 | 0.6784 | 0.8619 | 5.0381 | 6.0657 | 6.5914 |
| (0, 0, 0.125) | 0.6595 | 0.6732 | 0.8617 | 5.0410 | 6.0697 | 6.6027 |
| (0.4, −0.167, 0) | 0.5446 | 0.6695 | 0.9225 | 6.5075 | 6.7019 | 7.2772 |
| (0.3, −0.333, 0) | 0.6175 | 0.6677 | 0.9224 | 6.2757 | 6.5104 | 6.9131 |
| (0.4, −0.167, −0.25) | 0.5445 | 0.6691 | 0.9223 | 6.5096 | 6.7190 | 7.2904 |
| (0.4, −0.167, 0.25) | 0.5445 | 0.6691 | 0.9222 | 6.5095 | 6.7187 | 7.2904 |
| (0.3, −0.333, 0.25) | 0.6173 | 0.6669 | 0.9221 | 6.2801 | 6.5295 | 6.9519 |
| (0.3, −0.333, −0.25) | 0.6173 | 0.6669 | 0.9221 | 6.2803 | 6.5297 | 6.9525 |
| (0.4, −0.167, 0.5) | 0.5445 | 0.6687 | 0.9220 | 6.5116 | 6.7371 | 7.3117 |
| (0.3, −0.333, 0.5) | 0.6170 | 0.6662 | 0.9219 | 6.2844 | 6.5500 | 7.0302 |
| (0.5, 0, 0) | 0.4088 | 0.6636 | 0.9178 | 6.6112 | 6.8280 | 7.3025 |
| (0.5, 0, 0.25) | 0.4082 | 0.6634 | 0.9177 | 6.6173 | 6.8348 | 7.2964 |
| (0.5, 0, 0.5) | 0.4077 | 0.6633 | 0.9175 | 6.6236 | 6.8418 | 7.2900 |
| (0, 0, 0.25) | 0.6593 | 0.6598 | 0.8611 | 5.0480 | 6.0799 | 6.6322 |
| (0, 0, 0.375) | 0.6455 | 0.6594 | 0.8606 | 5.0552 | 6.0909 | 6.6283 |
| (0, 0, 0.5) | 0.6388 | 0.6594 | 0.8603 | 5.0581 | 6.0956 | 6.6231 |
| (0.4, −0.333, 0) | 0.5912 | 0.6505 | 0.9055 | 6.4791 | 6.7461 | 7.1825 |
| (0.4, −0.333, 0.25) | 0.5912 | 0.6503 | 0.9054 | 6.4885 | 6.7561 | 7.2014 |
| (0.4, −0.333, −0.25) | 0.5912 | 0.6503 | 0.9054 | 6.4889 | 6.7560 | 7.2018 |
| (0.4, −0.333, 0.5) | 0.5911 | 0.6501 | 0.9053 | 6.4981 | 6.7676 | 7.2325 |
| (0.3, 0.5, 0) | 0.5824 | 0.6392 | 0.9023 | 6.0830 | 6.8043 | 6.9333 |
| (0.3, 0.5, 0.25) | 0.5827 | 0.6389 | 0.9020 | 6.0875 | 6.8268 | 6.9615 |
| (0.3, 0.5, −0.25) | 0.5827 | 0.6389 | 0.9020 | 6.0876 | 6.8271 | 6.9626 |
| (0.3, 0.5, 0.5) | 0.5831 | 0.6386 | 0.9017 | 6.0921 | 6.8461 | 7.0170 |
| (0.2, 0.5, 0) | 0.5907 | 0.6376 | 0.8984 | 5.8794 | 6.5322 | 6.5753 |
| (0.2, 0.5, 0.25) | 0.5920 | 0.6369 | 0.8982 | 5.8857 | 6.5493 | 6.6285 |
| (0.2, 0.5, −0.25) | 0.5919 | 0.6368 | 0.8982 | 5.8859 | 6.5496 | 6.6295 |
| (0.2, 0.5, 0.5) | 0.5932 | 0.6363 | 0.8981 | 5.8922 | 6.5582 | 6.7457 |
| (0.05, 0, 0) | 0.6559 | 0.6735 | 0.8525 | 5.0686 | 6.1058 | 6.6160 |
| (0, 0.083, 0) | 0.6518 | 0.6758 | 0.8558 | 5.0714 | 6.1104 | 6.5418 |
| (0.05, 0, 0.125) | 0.6556 | 0.6695 | 0.8525 | 5.0714 | 6.1097 | 6.6270 |
| (0.05, 0, −0.125) | 0.6557 | 0.6691 | 0.8527 | 5.0714 | 6.1097 | 6.6271 |
| (0, 0.083, 0.125) | 0.6517 | 0.6717 | 0.8558 | 5.0742 | 6.1143 | 6.5540 |
| (0, 0.083, −0.125) | 0.6519 | 0.6719 | 0.8557 | 5.0742 | 6.1143 | 6.5544 |
| (0.5, 0.167, 0) | 0.4653 | 0.6429 | 0.8903 | 6.5297 | 6.9050 | 7.3790 |
| (0.5, 0.167, 0.25) | 0.4651 | 0.6429 | 0.8903 | 6.5414 | 6.9051 | 7.3803 |
| (0.5, 0.167, −0.25) | 0.4651 | 0.6429 | 0.8903 | 6.5412 | 6.9052 | 7.3802 |
| (0.5, 0.167, 0.5) | 0.4651 | 0.6429 | 0.8902 | 6.5535 | 6.9051 | 7.3820 |
| (0.05, 0, 0.25) | 0.6541 | 0.6603 | 0.8527 | 5.0782 | 6.1196 | 6.6557 |
| (0.05, 0, −0.25) | 0.6544 | 0.6597 | 0.8529 | 5.0782 | 6.1196 | 6.6557 |
| (0.05, 0.083, 0) | 0.6382 | 0.6759 | 0.8630 | 5.0804 | 6.1235 | 6.5941 |
| (0, 0.083, 0.25) | 0.6511 | 0.6623 | 0.8556 | 5.0810 | 6.1242 | 6.5866 |
| (0, 0.083, −0.25) | 0.6515 | 0.6624 | 0.8555 | 5.0810 | 6.1242 | 6.5873 |
| (0.2, 0.333, 0) | 0.5962 | 0.6198 | 0.8823 | 5.6041 | 6.7888 | 6.8303 |
| (0.2, 0.333, 0.25) | 0.5977 | 0.6228 | 0.8820 | 5.6095 | 6.8261 | 6.8409 |
| (0.2, 0.333, −0.25) | 0.5978 | 0.6228 | 0.8820 | 5.6095 | 6.8282 | 6.8412 |
| (0.2, 0.333, 0.5) | 0.5991 | 0.6259 | 0.8818 | 5.6149 | 6.8530 | 6.8743 |
| (0.05, 0.083, 0.125) | 0.6383 | 0.6723 | 0.8628 | 5.0832 | 6.1274 | 6.6053 |
| (0.05, 0.083, −0.125) | 0.6384 | 0.6722 | 0.8628 | 5.0832 | 6.1274 | 6.6059 |
| (0.05, 0, 0.375) | 0.6466 | 0.6569 | 0.8529 | 5.0851 | 6.1302 | 6.6567 |
| (0.05, 0, −0.375) | 0.6465 | 0.6566 | 0.8530 | 5.0851 | 6.1302 | 6.6566 |
| (0.4, 0, 0) | 0.4694 | 0.6475 | 0.8791 | 6.3185 | 7.0244 | 7.3333 |
| (0.4, 0, 0.25) | 0.4677 | 0.6474 | 0.8787 | 6.3234 | 7.0340 | 7.3249 |
| (0.4, 0, −0.25) | 0.4679 | 0.6474 | 0.8787 | 6.3233 | 7.0342 | 7.3247 |
| (0.4, 0, 0.5) | 0.4661 | 0.6473 | 0.8782 | 6.3283 | 7.0445 | 7.3152 |
| (0.3, −0.167, 0) | 0.5987 | 0.6628 | 0.8772 | 6.0936 | 6.7024 | 7.1550 |
| (0, 0.083, 0.375) | 0.6476 | 0.6559 | 0.8554 | 5.0879 | 6.1349 | 6.6243 |
| (0, 0.083, −0.375) | 0.6480 | 0.6557 | 0.8553 | 5.0879 | 6.1349 | 6.6249 |
| (0.05, 0, 0.5) | 0.6422 | 0.6565 | 0.8530 | 5.0879 | 6.1348 | 6.6513 |
| (0.3, −0.167, 0.25) | 0.5986 | 0.6627 | 0.8767 | 6.0960 | 6.7252 | 7.1869 |
| (0.3, −0.167, −0.25) | 0.5986 | 0.6627 | 0.8767 | 6.0960 | 6.7259 | 7.1861 |
| (0.3, −0.167, 0.5) | 0.5986 | 0.6627 | 0.8763 | 6.0985 | 6.7505 | 7.2601 |
| (0.05, 0.083, 0.25) | 0.6388 | 0.6630 | 0.8623 | 5.0899 | 6.1373 | 6.6354 |
| (0.05, 0.083, −0.25) | 0.6389 | 0.6629 | 0.8624 | 5.0899 | 6.1372 | 6.6363 |
| (0, 0.083, 0.5) | 0.6444 | 0.6550 | 0.8553 | 5.0908 | 6.1395 | 6.6406 |
| (0.05, 0.083, 0.375) | 0.6401 | 0.6525 | 0.8619 | 5.0967 | 6.1477 | 6.6657 |
| (0.05, 0.083, −0.375) | 0.6403 | 0.6524 | 0.8619 | 5.0967 | 6.1477 | 6.6657 |
| (0.1, 0.167, 0) | 0.5926 | 0.6651 | 0.8666 | 5.2010 | 6.2898 | 6.6216 |
| (0.1, 0.167, 0.25) | 0.5982 | 0.6594 | 0.8662 | 5.2093 | 6.3023 | 6.6627 |
| (0.1, 0.167, −0.25) | 0.5981 | 0.6594 | 0.8662 | 5.2093 | 6.3022 | 6.6641 |
| (0.1, 0.167, 0.5) | 0.6051 | 0.6524 | 0.8658 | 5.2177 | 6.3157 | 6.7153 |
| (0.05, 0.083, 0.5) | 0.6427 | 0.6463 | 0.8617 | 5.0996 | 6.1524 | 6.6633 |
| (0.1, 0.333, 0) | 0.5948 | 0.6340 | 0.8636 | 5.4578 | 6.3965 | 6.5126 |
| (0.1, 0.333, 0.25) | 0.5960 | 0.6378 | 0.8634 | 5.4644 | 6.4472 | 6.5600 |
| (0.1, 0.333, −0.25) | 0.5959 | 0.6379 | 0.8634 | 5.4645 | 6.4485 | 6.5605 |
| (0.1, 0.333, 0.5) | 0.5966 | 0.6418 | 0.8633 | 5.4712 | 6.5163 | 6.6022 |
| (0.2, −0.333, 0) | 0.6208 | 0.6549 | 0.8618 | 5.9734 | 6.3374 | 6.6384 |
| (0.2, −0.333, 0.25) | 0.6191 | 0.6554 | 0.8614 | 5.9774 | 6.3684 | 6.6783 |
| (0.2, −0.333, −0.25) | 0.6191 | 0.6554 | 0.8614 | 5.9774 | 6.3689 | 6.6770 |
| (0.2, −0.333, 0.5) | 0.6175 | 0.6558 | 0.8611 | 5.9812 | 6.4013 | 6.7395 |
| (0, 0.167, 0.5) | 0.6407 | 0.6530 | 0.8410 | 5.1847 | 6.2677 | 6.5505 |
| (0, 0.167, 0.25) | 0.6373 | 0.6598 | 0.8405 | 5.1759 | 6.2535 | 6.4835 |
| (0, 0.167, −0.25) | 0.6374 | 0.6601 | 0.8403 | 5.1759 | 6.2535 | 6.4843 |
| (0.4, 0.5, 0) | 0.5724 | 0.5897 | 0.8398 | 6.3304 | 7.0060 | 7.2097 |
| (0, 0.167, 0) | 0.6341 | 0.6666 | 0.8397 | 5.1672 | 6.2403 | 6.4330 |
| (0.4, 0.5, 0.25) | 0.5724 | 0.5904 | 0.8396 | 6.3350 | 7.0251 | 7.2131 |
| (0.4, 0.5, −0.25) | 0.5725 | 0.5904 | 0.8396 | 6.3350 | 7.0255 | 7.2131 |
| (0.4, 0.5, 0.5) | 0.5726 | 0.5909 | 0.8393 | 6.3396 | 7.0470 | 7.2170 |
| (0.1, 0, 0.5) | 0.6440 | 0.6472 | 0.8347 | 5.1746 | 6.2499 | 6.7320 |
| (0.1, 0, −0.25) | 0.6444 | 0.6522 | 0.8326 | 5.1657 | 6.2360 | 6.7251 |
| (0.1, 0, 0.25) | 0.6441 | 0.6530 | 0.8323 | 5.1657 | 6.2361 | 6.7249 |
| (0.3, 0.333, 0) | 0.5626 | 0.5835 | 0.8323 | 5.8938 | 7.1405 | 7.1769 |
| (0.3, 0.333, 0.25) | 0.5636 | 0.5859 | 0.8317 | 5.8986 | 7.1554 | 7.1915 |
| (0.3, 0.333, −0.25) | 0.5635 | 0.5860 | 0.8317 | 5.8986 | 7.1576 | 7.1906 |
| (0.3, 0.333, 0.5) | 0.5643 | 0.5886 | 0.8311 | 5.9034 | 7.1735 | 7.2105 |
| (0.2, 0.167, 0.5) | 0.5475 | 0.6399 | 0.8301 | 5.4575 | 6.6404 | 6.9981 |
| (0.1, 0, 0) | 0.6455 | 0.6581 | 0.8300 | 5.1570 | 6.2234 | 6.6893 |
| (0.5, 0.333, 0.5) | 0.5432 | 0.5865 | 0.8296 | 6.4876 | 7.0022 | 7.3952 |
| (0.5, 0.333, 0.25) | 0.5433 | 0.5858 | 0.8295 | 6.4777 | 6.9982 | 7.3934 |
| (0.5, 0.333, −0.25) | 0.5433 | 0.5859 | 0.8295 | 6.4775 | 6.9984 | 7.3936 |
| (0.5, 0.333, 0) | 0.5433 | 0.5852 | 0.8294 | 6.4679 | 6.9948 | 7.3916 |
| (0.2, 0.167, −0.25) | 0.5437 | 0.6361 | 0.8290 | 5.4506 | 6.6309 | 7.0106 |
| (0.2, 0.167, 0.25) | 0.5437 | 0.6364 | 0.8289 | 5.4507 | 6.6310 | 7.0104 |
| (0.2, 0.167, 0) | 0.5393 | 0.6324 | 0.8278 | 5.4439 | 6.6219 | 6.9908 |
| (0.1, 0.5, 0) | 0.5978 | 0.6263 | 0.8234 | 5.7712 | 6.2635 | 6.3011 |
| (0.1, 0.5, 0.25) | 0.5971 | 0.6264 | 0.8231 | 5.7810 | 6.3009 | 6.3252 |
| (0.1, 0.5, −0.25) | 0.5969 | 0.6264 | 0.8231 | 5.7811 | 6.3025 | 6.3236 |
| (0.1, 0.5, 0.5) | 0.5961 | 0.6268 | 0.8228 | 5.7908 | 6.3174 | 6.3838 |
| (0.4, 0.167, 0) | 0.4656 | 0.5985 | 0.8096 | 6.2165 | 7.2316 | 7.4829 |
| (0.4, 0.167, 0.25) | 0.4655 | 0.5990 | 0.8090 | 6.2239 | 7.2266 | 7.4800 |
| (0.4, 0.167, −0.25) | 0.4657 | 0.5991 | 0.8090 | 6.2238 | 7.2268 | 7.4795 |
| (0.4, 0.167, 0.5) | 0.4655 | 0.5996 | 0.8084 | 6.2314 | 7.2210 | 7.4722 |
| (0.2, −0.167, 0.5) | 0.6203 | 0.6741 | 0.8053 | 5.6911 | 6.6950 | 6.9227 |
| (0.3, 0, 0) | 0.5272 | 0.6434 | 0.8045 | 5.8914 | 7.1094 | 7.2367 |
| (0.2, −0.167, 0.25) | 0.6190 | 0.6725 | 0.8044 | 5.6866 | 6.6643 | 6.8688 |
| (0.2, −0.167, −0.25) | 0.6191 | 0.6724 | 0.8044 | 5.6866 | 6.6652 | 6.8681 |
| (0.3, 0, 0.25) | 0.5274 | 0.6456 | 0.8041 | 5.8963 | 7.1168 | 7.2303 |
| (0.3, 0, −0.25) | 0.5274 | 0.6455 | 0.8041 | 5.8963 | 7.1175 | 7.2301 |
| (0.3, 0, 0.5) | 0.5275 | 0.6478 | 0.8037 | 5.9012 | 7.1256 | 7.2189 |
| (0.2, −0.167, 0) | 0.6179 | 0.6710 | 0.8035 | 5.6823 | 6.6368 | 6.8278 |
| (0.1, −0.167, 0.5) | 0.6345 | 0.6662 | 0.7974 | 5.3612 | 6.5052 | 6.5886 |
| (0, 0.333, 0.5) | 0.6064 | 0.6468 | 0.7964 | 5.5050 | 6.3399 | 6.4181 |
| (0.2, 0, 0.5) | 0.5880 | 0.6476 | 0.7956 | 5.4851 | 6.6715 | 6.9818 |
| (0, 0.333, 0.25) | 0.6062 | 0.6439 | 0.7955 | 5.4977 | 6.2654 | 6.3533 |
| (0, 0.333, −0.25) | 0.6059 | 0.6439 | 0.7955 | 5.4977 | 6.2659 | 6.3535 |
| (0.5, 0.5, 0.25) | 0.5276 | 0.5733 | 0.7947 | 6.4662 | 7.0681 | 7.2958 |
| (0.5, 0.5, 0.5) | 0.5285 | 0.5735 | 0.7947 | 6.4719 | 7.0797 | 7.2953 |
| (0, 0.333, 0) | 0.6046 | 0.6417 | 0.7946 | 5.4906 | 6.2096 | 6.2983 |
| (0.5, 0.5, 0) | 0.5269 | 0.5731 | 0.7946 | 6.4607 | 7.0571 | 7.2962 |
| (0.1, −0.167, −0.25) | 0.6286 | 0.6692 | 0.7943 | 5.3541 | 6.4931 | 6.5343 |
| (0.1, −0.167, 0.25) | 0.6289 | 0.6691 | 0.7941 | 5.3541 | 6.4932 | 6.5342 |
| (0.2, 0, −0.25) | 0.5877 | 0.6433 | 0.7927 | 5.4787 | 6.6625 | 6.9643 |
| (0.2, 0, 0.25) | 0.5878 | 0.6435 | 0.7926 | 5.4787 | 6.6626 | 6.9635 |
| (0.1, −0.167, 0) | 0.6229 | 0.6719 | 0.7907 | 5.3471 | 6.4814 | 6.4903 |
| (0.2, 0, 0) | 0.5879 | 0.6390 | 0.7895 | 5.4723 | 6.6540 | 6.9469 |
| (0.4, 0.333, 0) | 0.5102 | 0.5449 | 0.7861 | 6.2278 | 7.1970 | 7.4124 |
| (0.4, 0.333, 0.25) | 0.5109 | 0.5459 | 0.7855 | 6.2339 | 7.2010 | 7.4136 |
| (0.4, 0.333, −0.25) | 0.5109 | 0.5459 | 0.7855 | 6.2339 | 7.2014 | 7.4137 |
| (0.4, 0.333, 0.5) | 0.5115 | 0.5469 | 0.7848 | 6.2401 | 7.2054 | 7.4144 |
| (0.1, −0.333, 0) | 0.6105 | 0.6642 | 0.7817 | 5.6813 | 6.2517 | 6.3087 |
| (0.1, −0.333, 0.25) | 0.6089 | 0.6666 | 0.7815 | 5.6872 | 6.2974 | 6.3601 |
| (0.1, −0.333, −0.25) | 0.6092 | 0.6665 | 0.7815 | 5.6872 | 6.2982 | 6.3595 |
| (0.3, 0.167, 0) | 0.4885 | 0.6023 | 0.7814 | 5.8194 | 7.1276 | 7.3442 |
| (0.1, −0.333, 0.5) | 0.6080 | 0.6689 | 0.7813 | 5.6932 | 6.3494 | 6.4258 |
| (0.3, 0.167, 0.25) | 0.4872 | 0.6072 | 0.7810 | 5.8254 | 7.1268 | 7.3144 |
| (0.3, 0.167, −0.25) | 0.4876 | 0.6072 | 0.7810 | 5.8254 | 7.1267 | 7.3137 |
| (0.3, 0.167, 0.5) | 0.4859 | 0.6119 | 0.7804 | 5.8316 | 7.1240 | 7.2805 |
| (0, 0.5, 0) | 0.5930 | 0.6483 | 0.7645 | 5.7415 | 6.1188 | 6.2014 |
| (0, 0.5, 0.25) | 0.5890 | 0.6502 | 0.7637 | 5.7536 | 6.1742 | 6.2123 |
| (0, 0.5, 0.5) | 0.5850 | 0.6518 | 0.7628 | 5.7655 | 6.2232 | 6.2475 |

BoltzTraP2 returned 0.9265 eV for the valence band's top and 5.0381 eV for the conduction band's bottom. Their difference is a gap of 4.112 eV, against 4.061 eV in the run that relaxed the cell, which had rVV10 and other settings. A semilocal gap is too narrow, and a hybrid functional widens it by mixing in exact exchange. In separate runs in our DFT code, the dielectric-dependent hybrid of r²SCAN made this state's gap 3.005 eV wider than r²SCAN did, so for transport the two sides were moved that much further apart. That matters only for carriers that heat excites across it, and leaves the masses as they are.

A series can swing between its points, so 40 further k-points beside the edges were calculated and kept out of the fit:

| k | V1 calculated | V1 fitted | C1 calculated | C1 fitted |
| --- | --- | --- | --- | --- |
| (0.007, −0.005, 0.011) | 0.8615 | 0.8615 | 5.0390 | 5.0390 |
| (0.005, 0.026, −0.028) | 0.8617 | 0.8617 | 5.0412 | 5.0412 |
| (−0.019, 0.016, 0.071) | 0.8589 | 0.8590 | 5.0464 | 5.0464 |
| (−0.035, 0.068, −0.057) | 0.8445 | 0.8447 | 5.0881 | 5.0883 |
| (0.007, −0.005, 0.261) | 0.8608 | 0.8607 | 5.0496 | 5.0496 |
| (0.005, 0.026, 0.222) | 0.8611 | 0.8611 | 5.0492 | 5.0491 |
| (−0.019, 0.016, 0.321) | 0.8584 | 0.8583 | 5.0596 | 5.0596 |
| (−0.035, 0.068, 0.193) | 0.8451 | 0.8453 | 5.0936 | 5.0939 |
| (0.007, −0.005, −0.489) | 0.8601 | 0.8600 | 5.0589 | 5.0590 |
| (0.005, 0.026, 0.472) | 0.8603 | 0.8602 | 5.0609 | 5.0608 |
| (−0.019, 0.016, −0.429) | 0.8580 | 0.8580 | 5.0643 | 5.0643 |
| (−0.035, 0.068, 0.443) | 0.8460 | 0.8461 | 5.1059 | 5.1061 |
| (0.107, −0.005, 0.011) | 0.8252 | 0.8252 | 5.1764 | 5.1763 |
| (0.105, 0.026, −0.028) | 0.8346 | 0.8346 | 5.1595 | 5.1595 |
| (0.081, 0.016, 0.071) | 0.8435 | 0.8435 | 5.1125 | 5.1126 |
| (0.065, 0.068, −0.057) | 0.8594 | 0.8595 | 5.0892 | 5.0893 |
| (0.107, −0.005, 0.261) | 0.8280 | 0.8280 | 5.1855 | 5.1853 |
| (0.105, 0.026, 0.222) | 0.8361 | 0.8362 | 5.1665 | 5.1666 |
| (0.081, 0.016, 0.321) | 0.8451 | 0.8452 | 5.1248 | 5.1249 |
| (0.065, 0.068, 0.193) | 0.8593 | 0.8593 | 5.0947 | 5.0948 |
| (0.307, −0.338, 0.011) | 0.9243 | 0.9242 | 6.2919 | 6.2941 |
| (0.305, −0.307, −0.028) | 0.9210 | 0.9210 | 6.2925 | 6.2896 |
| (0.281, −0.317, 0.071) | 0.9132 | 0.9134 | 6.2193 | 6.2166 |
| (0.265, −0.265, −0.057) | 0.8895 | 0.8896 | 6.1041 | 6.1116 |
| (0.307, −0.338, 0.261) | 0.9240 | 0.9239 | 6.2972 | 6.2991 |
| (0.305, −0.307, 0.222) | 0.9207 | 0.9208 | 6.2946 | 6.2928 |
| (0.281, −0.317, 0.321) | 0.9128 | 0.9130 | 6.2232 | 6.2215 |
| (0.265, −0.265, 0.193) | 0.8893 | 0.8894 | 6.1053 | 6.1133 |
| (0.307, −0.338, −0.239) | 0.9240 | 0.9239 | 6.2968 | 6.2987 |
| (0.305, −0.307, −0.278) | 0.9206 | 0.9207 | 6.2957 | 6.2943 |
| (0.281, −0.317, −0.179) | 0.9131 | 0.9133 | 6.2208 | 6.2185 |
| (0.265, −0.265, −0.307) | 0.8890 | 0.8892 | 6.1067 | 6.1154 |
| (0.407, −0.171, 0.011) | 0.9232 | 0.9232 | 6.5406 | 6.5285 |
| (0.405, −0.141, −0.028) | 0.9203 | 0.9203 | 6.4942 | 6.5030 |
| (0.381, −0.15, 0.071) | 0.9163 | 0.9163 | 6.4108 | 6.4284 |
| (0.365, −0.098, −0.057) | 0.8937 | 0.8936 | 6.2776 | 6.2873 |
| (0.407, −0.171, 0.261) | 0.9229 | 0.9229 | 6.5430 | 6.5314 |
| (0.405, −0.141, 0.222) | 0.9200 | 0.9201 | 6.4962 | 6.5044 |
| (0.381, −0.15, 0.321) | 0.9158 | 0.9158 | 6.4137 | 6.4300 |
| (0.365, −0.098, 0.193) | 0.8934 | 0.8933 | 6.2793 | 6.2884 |

Over all the bands, weighted by how near each level is to its edge, the root mean square miss is 0.4 meV. The series overshoots the calculated edges by 4 meV at most.

### Valleys and band edges

A valley is a minimum of a band's distance from the gap. Minima with a barrier of under 15 meV between them count as one valley, which is placed at a point of symmetry if it holds one, and its depth is that of its lowest point. These lie within 0.3 eV of their edge. Copies are those that symmetry makes, less any that are joined in that way, and more copies or bands hold more carriers at the same energy.

| Carriers | k | Depth (eV) | Copies | Bands |
| --- | --- | --- | --- | --- |
| holes | (0.5, 0, 0) | 0.000 | 1 | 1 |
| holes | (0, 0, 0) | 0.248 | 1 | 1 |
| holes | (0, 0, 0) | 0.266 | 1 | 1 |
| electrons | (0, 0, 0) | 0.000 | 1 | 1 |

The highest valence band is 0.16 eV wide among the calculated points, and the lowest conduction band 1.59 eV.

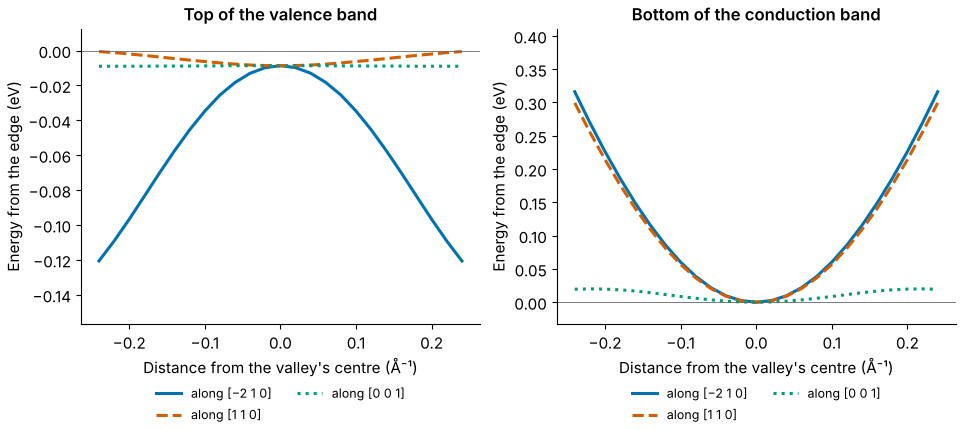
The interpolated bands of Li5H2NO2 (S27) near each edge, in r²SCAN, along the three principal axes of that side's conductivity. Thick lines are the band at the edge, and thin ones any of the next three that come into view. The two panels have their own scales.

The band at the holes' edge, in eV from that edge, through k = (0.5, 0, 0):

| Distance (Å⁻¹) | Along [−2 1 0] | Along [1 1 0] | Along [0 0 1] |
| --- | --- | --- | --- |
| −0.24 | −0.1206 | −0.0006 | −0.0090 |
| −0.22 | −0.1092 | −0.0012 | −0.0090 |
| −0.20 | −0.0967 | −0.0020 | −0.0090 |
| −0.18 | −0.0835 | −0.0028 | −0.0090 |
| −0.16 | −0.0702 | −0.0037 | −0.0089 |
| −0.14 | −0.0574 | −0.0046 | −0.0089 |
| −0.12 | −0.0454 | −0.0055 | −0.0089 |
| −0.10 | −0.0347 | −0.0063 | −0.0088 |
| −0.08 | −0.0255 | −0.0071 | −0.0088 |
| −0.06 | −0.0183 | −0.0078 | −0.0087 |
| −0.04 | −0.0130 | −0.0083 | −0.0087 |
| −0.02 | −0.0098 | −0.0086 | −0.0087 |
| 0.00 | −0.0087 | −0.0087 | −0.0087 |
| 0.02 | −0.0098 | −0.0086 | −0.0087 |
| 0.04 | −0.0130 | −0.0083 | −0.0087 |
| 0.06 | −0.0183 | −0.0078 | −0.0087 |
| 0.08 | −0.0255 | −0.0071 | −0.0088 |
| 0.10 | −0.0347 | −0.0063 | −0.0088 |
| 0.12 | −0.0454 | −0.0055 | −0.0089 |
| 0.14 | −0.0574 | −0.0046 | −0.0089 |
| 0.16 | −0.0702 | −0.0037 | −0.0089 |
| 0.18 | −0.0835 | −0.0028 | −0.0090 |
| 0.20 | −0.0967 | −0.0020 | −0.0090 |
| 0.22 | −0.1092 | −0.0012 | −0.0090 |
| 0.24 | −0.1206 | −0.0006 | −0.0090 |

Its rise is its mean move away from the gap at ±0.04 Å⁻¹, and a parabola has m/mₑ = 3.81 eV Å² × k² over that rise. These masses are the fitted series' at this one point, and the next section's average over all the warm carriers.

| Along | Rise (meV) | Mass (mₑ) |
| --- | --- | --- |
| [−2 1 0] | 4.30 | 1.4 |
| [1 1 0] | −0.40 | bends towards the gap |
| [0 0 1] | 0.00 | flat |

The band at the electrons' edge, in eV from that edge, through k = (0, 0, 0):

| Distance (Å⁻¹) | Along [−2 1 0] | Along [1 1 0] | Along [0 0 1] |
| --- | --- | --- | --- |
| −0.24 | 0.3161 | 0.2994 | 0.0195 |
| −0.22 | 0.2698 | 0.2555 | 0.0200 |
| −0.20 | 0.2264 | 0.2143 | 0.0197 |
| −0.18 | 0.1861 | 0.1761 | 0.0186 |
| −0.16 | 0.1491 | 0.1410 | 0.0168 |
| −0.14 | 0.1156 | 0.1093 | 0.0143 |
| −0.12 | 0.0859 | 0.0811 | 0.0115 |
| −0.10 | 0.0602 | 0.0568 | 0.0086 |
| −0.08 | 0.0388 | 0.0365 | 0.0059 |
| −0.06 | 0.0219 | 0.0206 | 0.0035 |
| −0.04 | 0.0097 | 0.0091 | 0.0016 |
| −0.02 | 0.0024 | 0.0023 | 0.0004 |
| 0.00 | 0.0000 | 0.0000 | 0.0000 |
| 0.02 | 0.0024 | 0.0023 | 0.0004 |
| 0.04 | 0.0097 | 0.0091 | 0.0016 |
| 0.06 | 0.0219 | 0.0206 | 0.0035 |
| 0.08 | 0.0388 | 0.0365 | 0.0059 |
| 0.10 | 0.0602 | 0.0568 | 0.0086 |
| 0.12 | 0.0859 | 0.0811 | 0.0115 |
| 0.14 | 0.1156 | 0.1093 | 0.0143 |
| 0.16 | 0.1491 | 0.1410 | 0.0168 |
| 0.18 | 0.1861 | 0.1761 | 0.0186 |
| 0.20 | 0.2264 | 0.2143 | 0.0197 |
| 0.22 | 0.2698 | 0.2555 | 0.0200 |
| 0.24 | 0.3161 | 0.2994 | 0.0195 |

Its rises and masses are found in the same way.

| Along | Rise (meV) | Mass (mₑ) |
| --- | --- | --- |
| [−2 1 0] | 9.70 | 0.63 |
| [1 1 0] | 9.10 | 0.67 |
| [0 0 1] | 1.60 | 3.8 |

### Effective masses

The mass that counts for conduction averages over every valley and band that the carriers occupy. With one time τ between collisions, σ = ne²τ/m, so the calculated σ/τ and n give the tensor 1/m without any knowledge of τ.

For holes at 300 K, BoltzTraP2 returned these densities and conductivities, with σ/τ in 10¹⁶ S/(m s):

| Fermi level into the band (eV) | Holes per cm³ | xx | xy | xz | yy | yz | zz |
| --- | --- | --- | --- | --- | --- | --- | --- |
| −0.280 | 1.27×10¹⁶ | 0.0103 | −0.0093 | 0.0000 | 0.0107 | 0.0000 | 0.0000 |
| −0.260 | 2.75×10¹⁶ | 0.0223 | −0.0202 | 0.0000 | 0.0232 | 0.0000 | 0.0000 |
| −0.240 | 5.96×10¹⁶ | 0.0484 | −0.0438 | 0.0000 | 0.0503 | 0.0000 | 0.0000 |
| −0.220 | 1.29×10¹⁷ | 0.1049 | −0.0950 | 0.0000 | 0.1090 | 0.0000 | 0.0000 |
| −0.200 | 2.80×10¹⁷ | 0.2272 | −0.2058 | 0.0000 | 0.2363 | 0.0000 | 0.0001 |
| −0.180 | 6.07×10¹⁷ | 0.4924 | −0.4460 | −0.0001 | 0.5121 | 0.0001 | 0.0001 |
| −0.160 | 1.32×10¹⁸ | 1.0668 | −0.9661 | −0.0002 | 1.1093 | 0.0002 | 0.0003 |
| −0.140 | 2.85×10¹⁸ | 2.3091 | −2.0912 | −0.0005 | 2.4010 | 0.0005 | 0.0006 |
| −0.120 | 6.16×10¹⁸ | 4.9901 | −4.5195 | −0.0010 | 5.1884 | 0.0010 | 0.0012 |
| −0.100 | 1.33×10¹⁹ | 10.7463 | −9.7338 | −0.0022 | 11.1716 | 0.0022 | 0.0027 |
| −0.080 | 2.84×10¹⁹ | 22.9712 | −20.8111 | −0.0048 | 23.8723 | 0.0047 | 0.0057 |
| −0.060 | 6.01×10¹⁹ | 48.3525 | −43.8241 | −0.0101 | 50.2131 | 0.0099 | 0.0121 |

Between those rows, the 1.0×10¹⁷ holes per cm³ of a net doping of 10¹⁷ have this σ/τ, in the same unit:

```
    0.081116    -0.073461    -0.000017
   -0.073461     0.084351     0.000017
   -0.000017     0.000017     0.000020
```

Dividing by ne²/mₑ = 0.2818, also in that unit, gives 1/m in 1/mₑ:

```
    0.28786    -0.26069    -0.00006
   -0.26069     0.29934     0.00006
   -0.00006     0.00006     0.00007
```

Its principal masses are 1.8 along [−2 1 0], over 30 along [1 1 0] and over 30 along [0 0 1]. The conductivity mass of grains side by side is their harmonic mean, 5.11 mₑ. The Fermi level lies 0.227 eV from the edge, inside the gap, where one parabolic band of free electrons would hold 3.91×10¹⁵ per cm³. The density-of-states mass is therefore (1.00×10¹⁷/3.91×10¹⁵)^(2/3) = 8.68 mₑ.

With four different tenths of the k-points left out of the fit, though never the two at the edges, the conductivity mass is 5.092, 5.093, 5.077 and 5.098. Its largest change, 0.032 mₑ, is taken as the error from the sampling.

For electrons at 300 K, BoltzTraP2 returned these densities and conductivities, with σ/τ in 10¹⁶ S/(m s):

| Fermi level into the band (eV) | Electrons per cm³ | xx | xy | xz | yy | yz | zz |
| --- | --- | --- | --- | --- | --- | --- | --- |
| −0.210 | 1.03×10¹⁶ | 0.0436 | −0.0013 | 0.0000 | 0.0434 | 0.0000 | 0.0014 |
| −0.190 | 2.23×10¹⁶ | 0.0945 | −0.0028 | 0.0000 | 0.0941 | 0.0000 | 0.0031 |
| −0.170 | 4.82×10¹⁶ | 0.2047 | −0.0061 | 0.0000 | 0.2039 | 0.0000 | 0.0067 |
| −0.150 | 1.04×10¹⁷ | 0.4434 | −0.0132 | −0.0001 | 0.4417 | 0.0000 | 0.0145 |
| −0.130 | 2.26×10¹⁷ | 0.9599 | −0.0287 | −0.0002 | 0.9562 | 0.0001 | 0.0313 |
| −0.110 | 4.89×10¹⁷ | 2.0747 | −0.0619 | −0.0003 | 2.0667 | 0.0002 | 0.0675 |
| −0.090 | 1.05×10¹⁸ | 4.4693 | −0.1334 | −0.0007 | 4.4520 | 0.0004 | 0.1447 |
| −0.070 | 2.25×10¹⁸ | 9.5600 | −0.2853 | −0.0016 | 9.5227 | 0.0008 | 0.3057 |
| −0.050 | 4.75×10¹⁸ | 20.1554 | −0.6010 | −0.0033 | 20.0754 | 0.0017 | 0.6286 |
| −0.030 | 9.75×10¹⁸ | 41.3156 | −1.2304 | −0.0068 | 41.1452 | 0.0035 | 1.2261 |
| −0.010 | 1.91×10¹⁹ | 80.5994 | −2.3951 | −0.0132 | 80.2402 | 0.0068 | 2.1848 |
| +0.010 | 3.46×10¹⁹ | 145.8820 | −4.3219 | −0.0240 | 145.1330 | 0.0119 | 3.4180 |
| +0.030 | 5.73×10¹⁹ | 240.4770 | −7.0995 | −0.0395 | 238.9460 | 0.0190 | 4.6114 |
| +0.050 | 8.64×10¹⁹ | 360.3040 | −10.6050 | −0.0590 | 357.2870 | 0.0274 | 5.4625 |

Between those rows, the 1.0×10¹⁷ electrons per cm³ of a net doping of 10¹⁷ have this σ/τ, in the same unit:

```
    0.4244    -0.0127    -0.0001
   -0.0127     0.4227     0.0000
   -0.0001     0.0000     0.0139
```

Dividing by ne²/mₑ = 0.2818, also in that unit, gives 1/m in 1/mₑ:

```
    1.506    -0.045     0.000
   -0.045     1.500     0.000
    0.000     0.000     0.049
```

Its principal masses are 0.65 along [2 −1 0], 0.69 along [1 1 0] and 20 along [0 0 1]. The conductivity mass of grains side by side is their harmonic mean, 0.982 mₑ. The Fermi level lies 0.151 eV from the edge, inside the gap, where one parabolic band of free electrons would hold 7.25×10¹⁶ per cm³. The density-of-states mass is therefore (1.00×10¹⁷/7.25×10¹⁶)^(2/3) = 1.24 mₑ.

With four different tenths of the k-points left out of the fit, though never the two at the edges, the conductivity mass is 0.9832, 0.9838, 0.9822 and 0.9818. Its largest change, 0.0019 mₑ, is taken as the error from the sampling. BoltzTraP2's four fits and sums, for both carriers, took 29 s on 4 CPUs (Intel Xeon).

Hotter carriers reach further from the edge, where a band is no longer a parabola and other valleys begin:

| Carriers | T (K) | Lightest | Middle | Heaviest | Conductivity mass | Density-of-states mass |
| --- | --- | --- | --- | --- | --- | --- |
| holes | 300 | 1.80 | over 30 | over 30 | 5.11 | 8.68 |
| holes | 600 | 2.68 | over 30 | over 30 | 7.63 | 6.87 |
| holes | 900 | 3.95 | over 30 | over 30 | 11.0 | 6.02 |
| electrons | 300 | 0.646 | 0.686 | 20.3 | 0.982 | 1.24 |
| electrons | 600 | 0.670 | 0.712 | over 30 | 1.03 | 1.11 |
| electrons | 900 | 0.693 | 0.739 | over 30 | 1.07 | 1.02 |

### The undoped crystal

A band holds carriers as N = 2(m kT/2πħ²)^(3/2) levels at its edge would, with m the density-of-states mass above. Heat then excites nᵢ = √(N_c N_v) exp(−E_g/2kT) of each kind. The gap is 4.112 + 3.005 = 7.117 eV, with the correction from the dielectric-dependent hybrid of r²SCAN, and is kept at its value for atoms at rest. Hybrids differ in how much exact exchange they mix in, and so in the gap. In the calculation of this polymorph's optics, HSE06 widens it by 5.093 − 4.061 = 1.032 eV. That would multiply nᵢ at 300 K by exp((3.005 − 1.032) eV/2kT), which is about 3.7×10¹⁶, and shows how uncertain nᵢ is.

| T (K) | N_c (per cm³) | N_v (per cm³) | E_g/2kT | nᵢ (per cm³) | Fermi level above the valence top (eV) |
| --- | --- | --- | --- | --- | --- |
| 300 | 3.46×10¹⁹ | 6.42×10²⁰ | 137.64 | 2.49×10⁻⁴⁰ | 3.596 |
| 600 | 8.31×10¹⁹ | 1.28×10²¹ | 68.82 | 4.21×10⁻¹⁰ | 3.629 |
| 900 | 1.35×10²⁰ | 1.93×10²¹ | 45.88 | 6.05 | 3.661 |

### The Hall effect

With one kind of carrier alone, a Hall measurement gives n/r in place of the carriers' density n. With one time between collisions, the factor r is 1 for a single parabolic band, and departs from it where bands are warped or where light and heavy carriers conduct together. The sums were taken on a mesh of 125×75×33. For each carrier, S is the sum of v²(−∂f/∂E) along an axis, in 1/mₑ, and A is that of the slopes times the band's curvature in the plane of two axes, in 1/mₑ². For a field along axis 3, r₃ = A₁₂/(S₁S₂), and likewise for the others. None is given where the carriers would have to move along an axis with a mass over 3, since they would hop. A time that changes with energy would raise r. The fit and these sums took 12 s on 16 CPUs (AMD EPYC).

For electrons, axes 1, 2 and 3 lie along [−2 1 0], [1 1 0] and [0 0 1].

| T (K) | Per cm³ | S₁ | S₂ | S₃ | A₂₃ | A₁₃ | A₁₂ | r₃ |
| --- | --- | --- | --- | --- | --- | --- | --- | --- |
| 300 | 10¹⁷ | 1.548 | 1.458 | 0.04922 | 0.07376 | 0.07836 | 2.260 | 1.00 |
| 300 | 10¹⁹ | 1.545 | 1.456 | 0.04450 | 0.06667 | 0.07082 | 2.251 | 1.00 |
| 300 | 10²⁰ | 1.512 | 1.425 | 0.02021 | 0.02999 | 0.03180 | 2.156 | 1.00 |
| 600 | 10¹⁷ | 1.492 | 1.405 | 0.02360 | 0.03517 | 0.03732 | 2.101 | 1.00 |
| 600 | 10¹⁹ | 1.489 | 1.402 | 0.02237 | 0.03332 | 0.03535 | 2.093 | 1.00 |
| 600 | 10²⁰ | 1.462 | 1.376 | 0.01421 | 0.02103 | 0.02229 | 2.016 | 1.00 |
| 900 | 10¹⁷ | 1.440 | 1.355 | 0.01492 | 0.02208 | 0.02344 | 1.962 | 1.01 |
| 900 | 10¹⁹ | 1.438 | 1.352 | 0.01438 | 0.02127 | 0.02257 | 1.955 | 1.01 |
| 900 | 10²⁰ | 1.414 | 1.329 | 0.01044 | 0.01532 | 0.01627 | 1.890 | 1.01 |

### Limits

A mass's error bar is its largest change when a tenth of the k-points is left out of the fit. That covers the sampling alone, and not the functional or the model. Along [0 0 1] the electrons' mass is over 3, so their motion that way would be by hopping, and band transport's values along it aren't to be believed. No Boltzmann mobility is given for holes. The holes' conductivity mass is over 3 electron masses, so they would go only about an atomic spacing between collisions, and band transport doesn't describe them. No Boltzmann mobility is given for electrons. It would need the static permittivity and the elastic constants of this cell from DFT. Whether the crystal can be doped is a question for its defects.

## Thermoelectric transport in Li5H2NO2 (S27)

The bands are VASP's, in r²SCAN, with a Hubbard U where the polymorph has one.

The values are those of state S27, which stands for the polymorph. The bands, and any rates of scattering, are those of the calculation of the carriers.

### From the bands alone

The Seebeck coefficient S is the mean entropy that a carrier takes with it, over its charge. It depends on how the time between collisions changes with energy, and not on its size, so with few carriers, all of one kind, the bands nearly settle it. Rigid bands are filled to each doping. Two simple models show how much it hangs on the scattering: one time for all carriers, and a rate in proportion to the density of states, as sound waves give. σ/τ is the conductivity for each second of that one time. A mean S is tr(σS)/tr σ, in which each direction counts by its conductivity, so off-diagonal terms can put it outside the three entries shown. The second model's rate can turn the sign of S, which is that model's doing and no prediction. Where heat excites about as many carriers as the doping gives, electrons and holes cancel in S, which then hangs on the gap and on the ratio of their times.

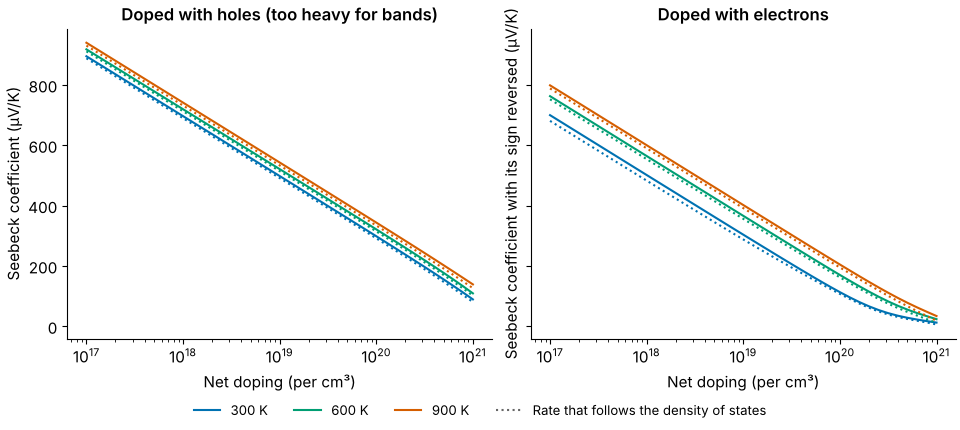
The Seebeck coefficient of Li5H2NO2 (S27) from its bands alone, for grains side by side. Solid lines give every carrier the same time between collisions, and dotted ones a rate of scattering in proportion to the density of states. Where the carriers are too heavy for bands, the values are only formal.

With holes, which are too heavy for band transport, so that these are formal values, BoltzTraP2's sums give the following, with S in μV/K:

| T (K) | Net doping per cm³ | Fermi level into the band (eV) | S xx | S yy | S zz | Mean S | Mean S in the second model | σ/τ (S/(m s)) |
| --- | --- | --- | --- | --- | --- | --- | --- | --- |
| 300 | 10¹⁷ | −0.227 | +891 | +875 | +1005 | +895 | +888 | 5.52×10¹⁴ |
| 300 | 3×10¹⁷ | −0.198 | +796 | +780 | +910 | +800 | +794 | 1.65×10¹⁵ |
| 300 | 10¹⁸ | −0.167 | +692 | +677 | +807 | +697 | +690 | 5.52×10¹⁵ |
| 300 | 3×10¹⁸ | −0.139 | +598 | +582 | +712 | +602 | +595 | 1.65×10¹⁶ |
| 300 | 10¹⁹ | −0.107 | +494 | +478 | +609 | +498 | +491 | 5.51×10¹⁶ |
| 300 | 3×10¹⁹ | −0.079 | +399 | +383 | +515 | +403 | +396 | 1.65×10¹⁷ |
| 300 | 10²⁰ | −0.046 | +294 | +278 | +416 | +299 | +292 | 5.44×10¹⁷ |
| 300 | 3×10²⁰ | −0.013 | +197 | +179 | +330 | +202 | +194 | 1.58×10¹⁸ |
| 300 | 10²¹ | +0.034 | +85 | +63 | +234 | +89 | +81 | 4.58×10¹⁸ |
| 600 | 10¹⁷ | −0.489 | +935 | +923 | +1105 | +918 | +911 | 3.69×10¹⁴ |
| 600 | 3×10¹⁷ | −0.432 | +840 | +828 | +1010 | +823 | +817 | 1.11×10¹⁵ |
| 600 | 10¹⁸ | −0.370 | +736 | +724 | +906 | +720 | +713 | 3.69×10¹⁵ |
| 600 | 3×10¹⁸ | −0.313 | +641 | +630 | +812 | +625 | +618 | 1.11×10¹⁶ |
| 600 | 10¹⁹ | −0.251 | +538 | +526 | +708 | +521 | +514 | 3.69×10¹⁶ |
| 600 | 3×10¹⁹ | −0.193 | +443 | +431 | +613 | +426 | +419 | 1.10×10¹⁷ |
| 600 | 10²⁰ | −0.130 | +339 | +327 | +509 | +321 | +315 | 3.62×10¹⁷ |
| 600 | 3×10²⁰ | −0.069 | +244 | +233 | +413 | +224 | +217 | 1.04×10¹⁸ |
| 600 | 10²¹ | +0.009 | +143 | +133 | +304 | +109 | +101 | 2.93×10¹⁸ |
| 900 | 10¹⁷ | −0.765 | +993 | +988 | +1124 | +940 | +930 | 2.56×10¹⁴ |
| 900 | 3×10¹⁷ | −0.680 | +898 | +893 | +1029 | +845 | +836 | 7.67×10¹⁴ |
| 900 | 10¹⁸ | −0.587 | +794 | +789 | +925 | +742 | +732 | 2.56×10¹⁵ |
| 900 | 3×10¹⁸ | −0.501 | +700 | +695 | +831 | +647 | +637 | 7.66×10¹⁵ |
| 900 | 10¹⁹ | −0.408 | +596 | +591 | +727 | +543 | +533 | 2.55×10¹⁶ |
| 900 | 3×10¹⁹ | −0.322 | +501 | +497 | +632 | +448 | +439 | 7.62×10¹⁶ |
| 900 | 10²⁰ | −0.227 | +398 | +393 | +528 | +344 | +334 | 2.51×10¹⁷ |
| 900 | 3×10²⁰ | −0.138 | +305 | +301 | +431 | +248 | +237 | 7.21×10¹⁷ |
| 900 | 10²¹ | −0.030 | +206 | +203 | +322 | +139 | +127 | 2.06×10¹⁸ |

With four different tenths of the k-points left out of the fit, the mean S at 300 K and 10¹⁹ holes per cm³ is +497.8, +498.0, +497.6 and +497.8.

With electrons, BoltzTraP2's sums give the following, with S in μV/K:

| T (K) | Net doping per cm³ | Fermi level into the band (eV) | S xx | S yy | S zz | Mean S | Mean S in the second model | σ/τ (S/(m s)) |
| --- | --- | --- | --- | --- | --- | --- | --- | --- |
| 300 | 10¹⁷ | −0.151 | −702 | −701 | −617 | −700 | −681 | 2.87×10¹⁵ |
| 300 | 3×10¹⁷ | −0.123 | −607 | −606 | −522 | −605 | −586 | 8.61×10¹⁵ |
| 300 | 10¹⁸ | −0.091 | −503 | −503 | −418 | −502 | −483 | 2.87×10¹⁶ |
| 300 | 3×10¹⁸ | −0.062 | −409 | −408 | −324 | −407 | −389 | 8.60×10¹⁶ |
| 300 | 10¹⁹ | −0.029 | −305 | −305 | −220 | −304 | −288 | 2.86×10¹⁷ |
| 300 | 3×10¹⁹ | +0.005 | −212 | −211 | −126 | −211 | −199 | 8.52×10¹⁷ |
| 300 | 10²⁰ | +0.058 | −114 | −113 | −32 | −113 | −107 | 2.78×10¹⁸ |
| 300 | 3×10²⁰ | +0.162 | −47 | −45 | +11 | −46 | −41 | 7.80×10¹⁸ |
| 300 | 10²¹ | +0.469 | −14 | −11 | −4 | −12 | −6 | 2.16×10¹⁹ |
| 600 | 10¹⁷ | −0.348 | −764 | −763 | −675 | −763 | −752 | 2.74×10¹⁵ |
| 600 | 3×10¹⁷ | −0.291 | −670 | −668 | −580 | −668 | −658 | 8.23×10¹⁵ |
| 600 | 10¹⁸ | −0.228 | −566 | −564 | −476 | −564 | −554 | 2.74×10¹⁶ |
| 600 | 3×10¹⁸ | −0.171 | −471 | −470 | −382 | −470 | −460 | 8.22×10¹⁶ |
| 600 | 10¹⁹ | −0.107 | −368 | −366 | −278 | −366 | −356 | 2.74×10¹⁷ |
| 600 | 3×10¹⁹ | −0.045 | −273 | −272 | −183 | −272 | −263 | 8.17×10¹⁷ |
| 600 | 10²⁰ | +0.037 | −172 | −170 | −80 | −170 | −162 | 2.68×10¹⁸ |
| 600 | 3×10²⁰ | +0.157 | −87 | −85 | −2 | −86 | −79 | 7.65×10¹⁸ |
| 600 | 10²¹ | +0.466 | −28 | −18 | −11 | −24 | −11 | 2.11×10¹⁹ |
| 900 | 10¹⁷ | −0.559 | −801 | −798 | −709 | −799 | −788 | 2.64×10¹⁵ |
| 900 | 3×10¹⁷ | −0.474 | −706 | −703 | −614 | −704 | −694 | 7.92×10¹⁵ |
| 900 | 10¹⁸ | −0.380 | −602 | −599 | −510 | −600 | −590 | 2.64×10¹⁶ |
| 900 | 3×10¹⁸ | −0.294 | −508 | −505 | −415 | −506 | −495 | 7.91×10¹⁶ |
| 900 | 10¹⁹ | −0.199 | −404 | −401 | −312 | −402 | −392 | 2.63×10¹⁷ |
| 900 | 3×10¹⁹ | −0.109 | −309 | −307 | −217 | −308 | −297 | 7.87×10¹⁷ |
| 900 | 10²⁰ | +0.003 | −207 | −204 | −113 | −205 | −195 | 2.59×10¹⁸ |
| 900 | 3×10²⁰ | +0.145 | −117 | −113 | −25 | −115 | −105 | 7.43×10¹⁸ |
| 900 | 10²¹ | +0.460 | −43 | −24 | −18 | −34 | −18 | 2.04×10¹⁹ |

With four different tenths of the k-points left out of the fit, the mean S at 300 K and 10¹⁹ electrons per cm³ is −303.9, −304.0, −303.8 and −303.8.

### Limits

The error bar on a Seebeck coefficient from the bands alone is its largest change when a tenth of the k-points is left out of the fit. That covers the sampling alone, and not the functional or the model. Along [0 0 1] the electrons' mass is over 3, so their motion that way would be by hopping, and band transport's values along it aren't to be believed. No power factor is given for holes. The holes' conductivity mass is over 3 electron masses, so they would go only about an atomic spacing between collisions, and band transport doesn't describe them. No power factor is given for electrons. It would need the static permittivity and the elastic constants of this cell from DFT. The holes are so heavy that they may hop, and the Seebeck coefficient of a band then doesn't apply. The bands are taken as rigid, and as they are at 0 K. Whether the crystal can be doped so far, or survives these temperatures, isn't decided here.
